# Simulated properties of Cs15Na3Nb2V2AsPO24, polymorph S321

The nominal charges in Cs15Na3Nb2V2AsPO24 are Cs +1, Na +1, Nb +5, V +5, As +5, P +5 and O -2. A structure search gave the polymorphs and their orderings their names. “The learned potential” is the interatomic potential of that search. These logs supplement a report on the compound, whose other calculations supply the inputs that aren't derived here.

S321, an ordered state, as relaxed in r²SCAN+rVV10 with no U, in fractional coordinates:
P1; a 8.498, b 8.545, c 14.578, α 73.4, β 89.3, γ 90.0
Cs 0.244 0.505 0.478
Cs 0.749 0.659 0.173
Cs 0.750 0.498 0.496
Cs 0.272 0.337 0.818
Cs 0.240 0.653 0.178
Cs 0.539 0.286 0.328
Cs 0.552 0.680 0.662
Cs 0.548 0.060 0.019
Cs 0.259 0.807 0.859
Cs 0.236 0.169 0.173
Cs 0.246 0.002 0.500
Cs 0.719 0.839 0.857
Cs 0.936 0.889 0.344
Cs 0.974 0.122 0.676
Cs 0.944 0.453 0.988
Na 0.748 0.346 0.803
Na 0.735 0.018 0.513
Na 0.757 0.170 0.177
Nb 0.001 0.001 0.002
Nb 0.009 0.658 0.670
V 0.491 0.836 0.335
V 0.497 0.493 0.004
As 0.503 0.167 0.647
P 0.992 0.336 0.337
O 0.574 0.968 0.233
O 0.565 0.305 0.702
O 0.583 0.358 0.101
O 0.571 0.873 0.435
O 0.635 0.012 0.663
O 0.588 0.481 0.899
O 0.322 0.098 0.690
O 0.890 0.135 0.900
O 0.291 0.863 0.335
O 0.496 0.251 0.526
O 0.214 0.046 0.990
O 0.525 0.638 0.334
O 0.912 0.219 0.428
O 0.974 0.704 0.785
O 0.927 0.026 0.117
O 0.916 0.307 0.246
O 0.930 0.451 0.682
O 0.975 0.785 0.005
O 0.914 0.809 0.568
O 0.301 0.450 0.001
O 0.968 0.516 0.336
O 0.223 0.660 0.648
O 0.514 0.686 0.015
O 0.171 0.302 0.336
Cs has 4 to 8 O at 2.79–3.69 Å (uncounted ones from 3.40); Na has 4 O at 2.22–2.45 Å; Nb has 4 O at 1.84–1.87 Å; V has 4 O at 1.71–1.74 Å; As has 4 O at 1.70 Å; P has 4 O at 1.55–1.56 Å.
By those neighbours, the Cs polyhedra share corners, edges and faces with one another and form a three-dimensional network; no two Na share an anion; no two Nb share an anion; no two V share an anion; no two As share an anion; no two P share an anion. All the bonds between cations and anions together form a three-dimensional network.

A calculation below may use another cell or other axes, or relax the structure again.

## Thermal expansion and heat capacity of polymorph S321

The phonons here are calculated in the learned interatomic potential that was used for the structure search.

A harmonic crystal doesn't expand. A real one does because its frequencies change with strain, so that straining it can lower the phonons' free energy at the cost of some elastic energy. Two routes are taken. The first expands to first order about the static structure, which gives every direction. The second finds the least of the free energy over several volumes, which also gives the bulk modulus against temperature, but it keeps the static shape of the cell at each volume. Neither includes the change of frequency that the phonons' own amplitudes bring.

### Polymorph S321

The structure (P1, 48 atoms) was taken from DFT and relaxed again in the learned potential, since phonons need a structure at rest in the forces that are used. Its volume went from 21.133 to 21.129 Å³ per atom, a change of 0.0%, and the furthest that an atom moved within the cell was 0.119 Å. The conventional cell is then a = 8.509, b = 8.543 and c = 14.556 Å, with α = 73.5°, β = 89.5° and γ = 90.0°.

The force constants come from moving each of the 48 atoms of the primitive cell by ±0.02 Å along three axes, in a supercell of 2016 atoms whose shortest repeat is 36.9 Å. On a mesh of 8×8×4 wave vectors, which avoids Γ, the frequencies reach 30.77 THz and average 8.25 THz. The lowest is 0.02 THz, so none on this mesh is imaginary.

The softest interpolated modes were calculated again in supercells that hold their wave vectors, which are given in the conventional cell's reciprocal axes.

| q | Atoms in the supercell | Lowest mode as interpolated (THz) | Calculated directly (THz) |
| --- | --- | --- | --- |
| (2/25, −2/25, −3/25) | 1200 | 0.06i | 0.20 |
| (0, 0, 1/2) | 96 | 0.06i | 0.28 |

The mesh's modes are spread as follows, per atom of the crystal. Each mode is divided among the elements by their shares of its kinetic energy.

| Frequency (THz) | All | O | Na | P | V | As | Nb | Cs |
| --- | --- | --- | --- | --- | --- | --- | --- | --- |
| 0.00 to 1.03 | 0.1229 | 0.0185 | 0.0026 | 0.0010 | 0.0016 | 0.0014 | 0.0034 | 0.0944 |
| 1.03 to 2.05 | 0.5513 | 0.0571 | 0.0055 | 0.0026 | 0.0057 | 0.0048 | 0.0136 | 0.4621 |
| 2.05 to 3.08 | 0.4385 | 0.1018 | 0.0088 | 0.0027 | 0.0128 | 0.0078 | 0.0183 | 0.2863 |
| 3.08 to 4.10 | 0.3462 | 0.1993 | 0.0136 | 0.0056 | 0.0186 | 0.0129 | 0.0286 | 0.0676 |
| 4.10 to 5.13 | 0.2118 | 0.1508 | 0.0081 | 0.0056 | 0.0121 | 0.0058 | 0.0080 | 0.0214 |
| 5.13 to 6.15 | 0.0986 | 0.0250 | 0.0622 | 0.0018 | 0.0026 | 0.0009 | 0.0030 | 0.0031 |
| 6.15 to 7.18 | 0.0459 | 0.0084 | 0.0338 | 0.0002 | 0.0007 | 0.0012 | 0.0007 | 0.0008 |
| 7.18 to 8.21 | 0.0599 | 0.0151 | 0.0415 | 0.0006 | 0.0007 | 0.0004 | 0.0011 | 0.0005 |
| 8.21 to 9.23 | 0.1458 | 0.1275 | 0.0038 | 0.0001 | 0.0005 | 0.0003 | 0.0134 | 0.0004 |
| 9.23 to 10.26 | 0.1667 | 0.1511 | 0.0048 | 0.0001 | 0.0013 | 0.0004 | 0.0085 | 0.0004 |
| 10.26 to 11.28 | 0.1250 | 0.1024 | 0.0010 | 0.0000 | 0.0203 | 0.0007 | 0.0003 | 0.0002 |
| 11.28 to 12.31 | 0.0887 | 0.0761 | 0.0010 | 0.0001 | 0.0043 | 0.0071 | 0.0000 | 0.0001 |
| 12.31 to 13.33 | 0.0363 | 0.0301 | 0.0003 | 0.0000 | 0.0000 | 0.0057 | 0.0000 | 0.0001 |
| 16.41 to 17.44 | 0.0625 | 0.0481 | 0.0002 | 0.0142 | 0.0000 | 0.0000 | 0.0000 | 0.0000 |
| 21.54 to 22.57 | 0.1038 | 0.0813 | 0.0000 | 0.0000 | 0.0017 | 0.0001 | 0.0206 | 0.0000 |
| 22.57 to 23.59 | 0.0410 | 0.0306 | 0.0000 | 0.0000 | 0.0059 | 0.0004 | 0.0041 | 0.0000 |
| 23.59 to 24.62 | 0.1307 | 0.0992 | 0.0000 | 0.0001 | 0.0249 | 0.0059 | 0.0006 | 0.0000 |
| 24.62 to 25.64 | 0.1411 | 0.1223 | 0.0001 | 0.0001 | 0.0113 | 0.0067 | 0.0006 | 0.0000 |
| 26.67 to 27.69 | 0.0208 | 0.0207 | 0.0000 | 0.0001 | 0.0000 | 0.0000 | 0.0000 | 0.0000 |
| 29.75 to 30.77 | 0.0625 | 0.0346 | 0.0000 | 0.0277 | 0.0001 | 0.0000 | 0.0000 | 0.0000 |

#### Heat capacity and entropy

With x = hν/kT, a mode adds k·x²eˣ/(eˣ − 1)² to the heat capacity, k[x/(eˣ − 1) − ln(1 − e⁻ˣ)] to the entropy, and hν/2 + kT ln(1 − e⁻ˣ) to the free energy. These are averaged over the mesh, and given per atom. The mean square frequency is 136.51 THz², which corresponds to a Debye temperature of (h/k)·√(5⟨ν²⟩/3) = 724 K.

| T (K) | Free energy (meV) | Energy (meV) | Entropy (k) | Cv (k) | Cv (J/(g K)) |
| --- | --- | --- | --- | --- | --- |
| 0 | 51.21 | 51.21 | 0.0000 | 0.0000 | 0.0000 |
| 30 | 50.92 | 51.82 | 0.3488 | 0.6295 | 0.0885 |
| 40 | 50.53 | 52.47 | 0.5645 | 0.8730 | 0.1227 |
| 50 | 49.95 | 53.31 | 0.7812 | 1.0694 | 0.1503 |
| 75 | 47.71 | 56.02 | 1.2863 | 1.4197 | 0.1995 |
| 100 | 44.45 | 59.35 | 1.7295 | 1.6601 | 0.2333 |
| 125 | 40.29 | 63.13 | 2.1201 | 1.8401 | 0.2586 |
| 150 | 35.34 | 67.25 | 2.4686 | 1.9814 | 0.2784 |
| 200 | 23.37 | 76.27 | 3.0695 | 2.1945 | 0.3084 |
| 250 | 9.03 | 86.08 | 3.5769 | 2.3523 | 0.3305 |
| 300 | −7.35 | 96.49 | 4.0170 | 2.4740 | 0.3476 |
| 350 | −25.52 | 107.36 | 4.4058 | 2.5685 | 0.3609 |
| 400 | −45.26 | 118.60 | 4.7538 | 2.6423 | 0.3713 |
| 450 | −66.43 | 130.11 | 5.0685 | 2.7003 | 0.3795 |
| 500 | −88.90 | 141.85 | 5.3555 | 2.7463 | 0.3859 |
| 600 | −137.29 | 165.82 | 5.8625 | 2.8127 | 0.3952 |
| 700 | −189.74 | 190.26 | 6.2996 | 2.8569 | 0.4015 |
| 800 | −245.71 | 215.02 | 6.6832 | 2.8875 | 0.4058 |
| 900 | −304.80 | 240.00 | 7.0246 | 2.9095 | 0.4088 |
| 1000 | −366.68 | 265.15 | 7.3321 | 2.9257 | 0.4111 |

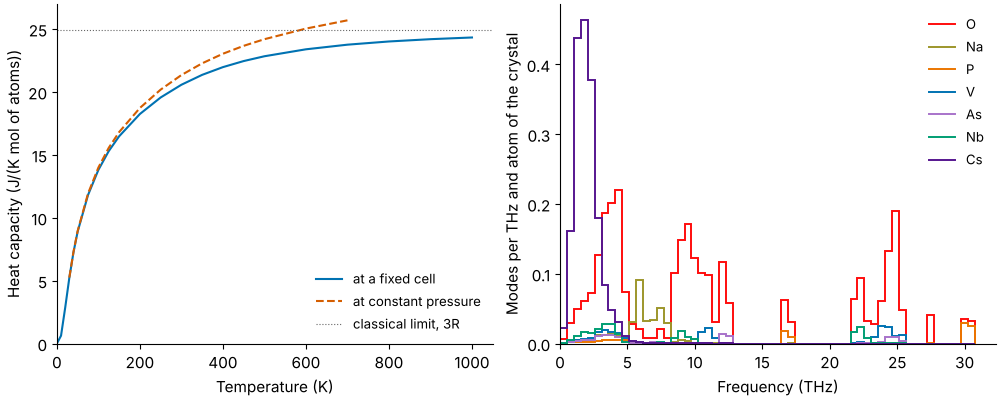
The lattice's heat capacity in S321 (left), and the density of the phonons from which it comes, divided among the elements by their shares of each mode's kinetic energy (right). The curve at constant pressure ends before the strain from warming passes 1.7% in the mean or 3% in one direction.

#### Stiffness

The cell was strained by ±0.6% in each of the six Voigt directions, with shears as engineering strains, and its atoms were relaxed each time. x, y and z are the Cartesian axes in which the conventional cell's unit vectors are a = (−1.000, 0.000, −0.001), b = (0.000, −1.000, 0.000), c = (−0.011, −0.285, 0.958). Stresses are in GPa, and positive in tension.

| Strain | xx | yy | zz | yz | xz | xy | Energy (meV/atom) | Largest shift (Å) |
| --- | --- | --- | --- | --- | --- | --- | --- | --- |
| +xx | 0.282 | 0.153 | 0.153 | −0.009 | −0.014 | 0.003 | 0.115 | 0.030 |
| −xx | −0.299 | −0.156 | −0.156 | 0.011 | 0.013 | −0.002 | 0.118 | 0.036 |
| +yy | 0.154 | 0.268 | 0.170 | 0.006 | 0.015 | −0.003 | 0.107 | 0.042 |
| −yy | −0.156 | −0.270 | −0.174 | −0.009 | −0.028 | 0.009 | 0.106 | 0.080 |
| +zz | 0.153 | 0.168 | 0.281 | 0.003 | −0.010 | −0.006 | 0.114 | 0.039 |
| −zz | −0.157 | −0.175 | −0.293 | −0.002 | 0.011 | 0.008 | 0.116 | 0.043 |
| +yz | −0.010 | 0.006 | 0.002 | 0.109 | −0.003 | 0.000 | 0.045 | 0.029 |
| −yz | 0.010 | −0.006 | −0.002 | −0.108 | 0.000 | 0.002 | 0.045 | 0.026 |
| +xz | −0.013 | 0.021 | −0.008 | −0.003 | 0.075 | 0.002 | 0.028 | 0.083 |
| −xz | 0.018 | −0.022 | 0.016 | 0.005 | −0.066 | −0.001 | 0.029 | 0.095 |
| +xy | 0.004 | −0.004 | −0.007 | −0.001 | 0.000 | 0.086 | 0.034 | 0.034 |
| −xy | −0.002 | 0.007 | 0.007 | 0.001 | −0.003 | −0.084 | 0.035 | 0.042 |

Each column of the stiffness is the difference between two such stresses over 0.012. So C₁₁ = (0.282 − (−0.299))/0.012 = 48.4 GPa. Making the matrix symmetric and giving it the relaxed structure's symmetry changes no entry by more than 0.2 GPa.

| C (GPa) | xx | yy | zz | yz | xz | xy |
| --- | --- | --- | --- | --- | --- | --- |
| xx | 48.4 | 25.8 | 25.8 | −1.6 | −2.4 | 0.4 |
| yy | 25.8 | 44.8 | 28.6 | 1.1 | 3.6 | −1.0 |
| zz | 25.8 | 28.6 | 47.8 | 0.4 | −1.8 | −1.2 |
| yz | −1.6 | 1.1 | 0.4 | 18.1 | −0.5 | −0.1 |
| xz | −2.4 | 3.6 | −1.8 | −0.5 | 11.7 | 0.2 |
| xy | 0.4 | −1.0 | −1.2 | −0.1 | 0.2 | 14.1 |

Its least eigenvalue is 9.1 GPa, so it resists every strain. Its inverse is the compliance S, and one over the sum of S's upper left nine entries is the static bulk modulus under even pressure, 33.4 GPa.

#### Grüneisen parameters

The force constants were calculated again in each of the twelve strained cells. A mode with eigenvector e and angular frequency ω then has γᵢ = −⟨e|∂D/∂εᵢ|e⟩/(2ω²) = −∂ln ω/∂εᵢ, where D is the dynamical matrix, and its volume parameter is the mean of γ along x, y and z. The optical modes at Γ are these. Modes within 0.005 THz share their mean. No separate long-range electric term is added to the phonons, so the splitting of longitudinal from transverse optical modes is missing at Γ and rough near it.

| Mode | THz | Mostly | γ xx | γ yy | γ zz | γ volume |
| --- | --- | --- | --- | --- | --- | --- |
| 4 | 0.43 | Cs 69% | −7.21 | 26.65 | −12.85 | 2.20 |
| 5 | 0.63 | Cs 83% | 1.14 | 6.16 | 5.45 | 4.25 |
| 6 | 0.76 | Cs 71% | 1.22 | 1.89 | −0.07 | 1.01 |
| 7 | 0.99 | Cs 75% | 4.11 | 1.40 | 3.43 | 2.98 |
| 8 | 1.11 | Cs 76% | 2.48 | 5.22 | −0.30 | 2.47 |
| 9 | 1.16 | Cs 75% | 4.30 | 2.07 | 1.11 | 2.50 |
| 10 | 1.18 | Cs 83% | 4.58 | 3.42 | 2.56 | 3.52 |
| 11 | 1.19 | Cs 92% | 1.94 | 4.48 | 1.55 | 2.66 |
| 12 | 1.21 | Cs 89% | 6.11 | 3.33 | 2.56 | 4.00 |
| 13 | 1.29 | Cs 81% | 3.13 | 1.67 | 3.17 | 2.66 |
| 14 | 1.33 | Cs 88% | 2.65 | 1.69 | 3.44 | 2.59 |
| 15 | 1.36 | Cs 84% | 2.16 | 2.24 | 2.15 | 2.18 |
| 16 | 1.41 | Cs 86% | 2.97 | 2.62 | 2.57 | 2.72 |
| 17 | 1.43 | Cs 92% | 2.11 | 3.53 | 2.67 | 2.77 |
| 18 | 1.52 | Cs 92% | 2.17 | 3.97 | 2.31 | 2.82 |
| 19 | 1.54 | Cs 80% | 2.30 | 2.21 | 2.70 | 2.40 |
| 20 | 1.56 | Cs 82% | 2.33 | 1.86 | 3.32 | 2.50 |
| 21 | 1.59 | Cs 85% | 3.11 | 2.55 | 2.35 | 2.67 |
| 22 | 1.61 | Cs 93% | 3.67 | 2.72 | 2.01 | 2.80 |
| 23 | 1.62 | Cs 91% | 1.93 | 3.21 | 2.28 | 2.47 |
| 24 | 1.68 | Cs 85% | 2.38 | 1.21 | 2.20 | 1.93 |
| 25 | 1.70 | Cs 88% | 2.90 | 2.01 | 2.99 | 2.63 |
| 26 | 1.71 | Cs 83% | 2.02 | 2.39 | 1.29 | 1.90 |
| 27 | 1.81 | Cs 85% | 1.90 | 2.70 | 2.25 | 2.28 |
| 28 | 1.83 | Cs 66% | 2.35 | 1.85 | 2.12 | 2.11 |
| 29 | 1.88 | Cs 79% | 2.41 | 2.53 | 1.24 | 2.06 |
| 30 | 1.92 | Cs 74% | 2.57 | 2.12 | 1.69 | 2.13 |
| 31 | 1.97 | Cs 86% | 2.72 | 1.48 | 2.16 | 2.12 |
| 32 | 1.99 | Cs 84% | 1.15 | 1.15 | 1.59 | 1.29 |
| 33 | 2.05 | Cs 79% | 1.11 | 1.52 | 1.65 | 1.43 |
| 34 | 2.08 | Cs 81% | 1.57 | 1.59 | 2.22 | 1.80 |
| 35 | 2.14 | Cs 73% | 1.95 | 2.42 | 2.08 | 2.15 |
| 36 | 2.19 | Cs 69% | 1.76 | 2.19 | 1.42 | 1.79 |
| 37 | 2.20 | Cs 79% | 1.40 | 1.51 | 2.01 | 1.64 |
| 38 | 2.23 | Cs 79% | 2.19 | 1.86 | 2.84 | 2.30 |
| 39 | 2.24 | Cs 76% | 1.92 | 2.42 | 2.56 | 2.30 |
| 40 | 2.31 | Cs 89% | 2.15 | 1.63 | 1.68 | 1.82 |
| 41 | 2.34 | Cs 74% | 1.67 | 1.02 | 1.67 | 1.45 |
| 42 | 2.41 | Cs 75% | 1.04 | 2.02 | 3.42 | 2.16 |
| 43 | 2.45 | Cs 72% | 1.92 | 1.79 | 2.20 | 1.97 |
| 44 | 2.51 | Cs 75% | 1.83 | 2.23 | 1.86 | 1.98 |
| 45 | 2.52 | Cs 74% | 2.02 | 2.04 | 2.18 | 2.08 |
| 46 | 2.59 | Cs 59% | 1.69 | 1.67 | 2.83 | 2.06 |
| 47 | 2.63 | Cs 81% | 1.64 | 1.75 | 2.15 | 1.84 |
| 48 | 2.64 | O 43% | 4.03 | 3.44 | 2.55 | 3.34 |
| 49 | 2.73 | Cs 47% | 2.14 | 2.17 | 2.65 | 2.32 |
| 50 | 2.77 | Cs 45% | 1.97 | 1.28 | 2.13 | 1.79 |
| 51 | 2.81 | Cs 49% | 2.67 | 1.85 | 2.10 | 2.21 |
| 52 | 2.89 | O 41% | 1.91 | 2.82 | 2.64 | 2.46 |
| 53 | 2.99 | Cs 49% | 1.50 | 1.98 | 1.79 | 1.76 |
| 54 | 3.04 | O 53% | 3.24 | 2.75 | 3.18 | 3.06 |
| 55 | 3.09 | O 50% | 2.24 | 2.90 | 1.69 | 2.28 |
| 56 | 3.15 | O 50% | 2.09 | 3.03 | 1.80 | 2.31 |
| 57 | 3.16 | O 47% | 1.54 | 1.96 | 2.16 | 1.89 |
| 58 | 3.27 | O 58% | 2.51 | 2.06 | 1.88 | 2.15 |
| 59 | 3.29 | O 58% | 2.59 | 1.75 | 2.22 | 2.19 |
| 60 | 3.33 | O 58% | 2.23 | 1.88 | 1.96 | 2.02 |
| 61 | 3.38 | O 47% | 3.23 | 1.87 | 1.69 | 2.26 |
| 62 | 3.50 | O 64% | 2.51 | 2.09 | 2.50 | 2.37 |
| 63 | 3.55 | O 48% | 1.39 | 1.97 | 1.32 | 1.56 |
| 64 | 3.62 | O 54% | 1.28 | 0.98 | 1.65 | 1.30 |
| 65 | 3.67 | O 60% | 1.54 | 1.35 | 2.59 | 1.82 |
| 66 | 3.75 | O 55% | 1.31 | 1.28 | 2.16 | 1.58 |
| 67 | 3.87 | O 59% | 1.06 | 1.46 | 1.99 | 1.50 |
| 68 | 3.90 | O 64% | 1.52 | 1.30 | 2.42 | 1.75 |
| 69 | 3.95 | O 68% | 1.12 | 1.71 | 2.21 | 1.68 |
| 70 | 3.97 | O 61% | 1.35 | 1.83 | 1.81 | 1.66 |
| 71 | 4.01 | O 62% | 1.29 | 1.82 | 2.06 | 1.72 |
| 72 | 4.11 | O 72% | 1.03 | 1.55 | 1.61 | 1.40 |
| 73 | 4.24 | O 64% | 1.06 | 1.20 | 1.87 | 1.38 |
| 74 | 4.28 | O 71% | 0.98 | 1.08 | 1.93 | 1.33 |
| 75 | 4.36 | O 75% | 1.72 | 1.25 | 1.99 | 1.65 |
| 76 | 4.45 | O 84% | 1.76 | 1.54 | 1.98 | 1.76 |
| 77 | 4.48 | O 78% | 0.77 | 1.61 | 1.68 | 1.35 |
| 78 | 4.55 | O 80% | 0.96 | 2.49 | 1.87 | 1.77 |
| 79 | 4.74 | O 66% | 1.55 | 1.61 | 2.51 | 1.89 |
| 80 | 4.83 | O 80% | 0.99 | 1.12 | 2.07 | 1.39 |
| 81 | 5.26 | Na 72% | 1.42 | −0.80 | 1.56 | 0.72 |
| 82 | 5.46 | O 60% | 1.14 | 1.45 | 1.49 | 1.36 |
| 83 | 5.81 | Na 81% | 1.66 | 1.69 | 1.85 | 1.73 |
| 84 | 6.03 | Na 75% | 1.02 | 2.93 | 1.14 | 1.70 |
| 85 | 6.12 | Na 73% | −0.14 | 0.05 | −0.11 | −0.07 |
| 86 | 6.26 | Na 72% | 1.37 | 1.69 | 0.73 | 1.26 |
| 87 | 6.85 | Na 76% | 1.29 | 2.50 | 1.08 | 1.62 |
| 88 | 7.19 | Na 74% | 0.98 | 1.74 | 0.86 | 1.19 |
| 89 | 7.41 | Na 62% | 0.55 | 0.71 | 0.84 | 0.70 |
| 90 | 7.74 | Na 75% | 1.72 | 1.20 | 0.59 | 1.17 |
| 91 | 8.48 | O 96% | 0.18 | 0.11 | 0.20 | 0.16 |
| 92 | 8.58 | O 89% | 0.12 | 0.34 | 0.39 | 0.28 |
| 93 | 8.68 | O 87% | 0.08 | 0.14 | 0.19 | 0.14 |
| 94 | 8.80 | O 85% | 0.05 | 0.04 | 0.39 | 0.16 |
| 95 | 8.97 | O 88% | −0.04 | 0.14 | 0.08 | 0.06 |
| 96 | 8.98 | O 82% | −0.28 | −0.18 | −0.13 | −0.20 |
| 97 | 9.18 | O 83% | 0.05 | 0.06 | 0.33 | 0.15 |
| 98 | 9.41 | O 91% | −0.06 | −0.02 | 0.17 | 0.03 |
| 99 | 9.53 | O 94% | 0.20 | 0.29 | 0.28 | 0.26 |
| 100 | 9.62 | O 90% | 0.07 | 0.16 | 0.00 | 0.08 |
| 101 | 9.71 | O 93% | 0.31 | 0.42 | 0.25 | 0.33 |
| 102 | 9.78 | O 96% | 0.22 | 0.25 | 0.39 | 0.29 |
| 103 | 9.87 | O 95% | 0.25 | 0.34 | 0.41 | 0.33 |
| 104 | 9.88 | O 73% | 0.22 | 0.35 | 0.47 | 0.35 |
| 105 | 9.93 | O 93% | 0.25 | 0.61 | 0.33 | 0.40 |
| 106 | 10.39 | O 94% | 0.28 | 0.41 | 0.54 | 0.41 |
| 107 | 10.61 | O 76% | 0.25 | 0.14 | 0.01 | 0.13 |
| 108 | 10.70 | O 78% | 0.18 | 0.21 | 0.00 | 0.13 |
| 109 | 11.01 | O 82% | 0.16 | 0.19 | 0.43 | 0.26 |
| 110 | 11.10 | O 80% | 0.08 | 0.11 | 0.33 | 0.17 |
| 111 | 11.14 | O 78% | 0.28 | 0.34 | 0.30 | 0.31 |
| 112 | 11.43 | O 78% | 0.30 | 0.34 | 0.31 | 0.32 |
| 113 | 11.92 | O 89% | 0.29 | 0.30 | 0.16 | 0.25 |
| 114 | 12.06 | O 76% | −0.10 | 0.50 | 0.16 | 0.19 |
| 115 | 12.15 | O 91% | 0.24 | 0.24 | 0.24 | 0.24 |
| 116 | 12.26 | O 95% | 0.20 | 0.22 | 0.29 | 0.24 |
| 117 | 12.68 | O 80% | 0.35 | 0.39 | 0.38 | 0.38 |
| 118 | 16.47 | O 77% | 0.13 | 0.21 | 0.06 | 0.13 |
| 119 | 16.79 | O 77% | 0.08 | 0.10 | 0.14 | 0.11 |
| 120 | 17.13 | O 76% | 0.20 | 0.25 | 0.12 | 0.19 |
| 121 | 21.60 | O 78% | 0.39 | 0.39 | 0.36 | 0.38 |
| 122 | 21.90 | O 78% | 0.30 | 0.38 | 0.43 | 0.37 |
| 123 | 22.00 | O 79% | 0.51 | 0.35 | 0.34 | 0.40 |
| 124 | 22.32 | O 79% | 0.46 | 0.46 | 0.26 | 0.39 |
| 125 | 22.37 | O 79% | 0.46 | 0.39 | 0.39 | 0.41 |
| 126 | 22.59 | O 78% | 0.25 | 0.36 | 0.40 | 0.33 |
| 127 | 23.39 | O 70% | 0.25 | 0.35 | 0.42 | 0.34 |
| 128 | 23.85 | O 69% | 0.30 | 0.35 | 0.31 | 0.32 |
| 129 | 23.92 | O 65% | 0.47 | 0.27 | 0.22 | 0.32 |
| 130 | 24.06 | O 70% | 0.39 | 0.20 | 0.37 | 0.32 |
| 131 | 24.17 | O 69% | 0.29 | 0.42 | 0.22 | 0.31 |
| 132 | 24.32 | O 81% | 0.39 | 0.29 | 0.39 | 0.35 |
| 133 | 24.46 | O 88% | 0.38 | 0.25 | 0.32 | 0.32 |
| 134 | 24.52 | O 84% | 0.32 | 0.31 | 0.32 | 0.32 |
| 135 | 24.69 | O 93% | 0.35 | 0.24 | 0.27 | 0.29 |
| 136 | 24.70 | O 82% | 0.36 | 0.17 | 0.30 | 0.28 |
| 137 | 24.83 | O 84% | 0.32 | 0.24 | 0.29 | 0.28 |
| 138 | 24.93 | O 97% | 0.34 | 0.29 | 0.29 | 0.31 |
| 139 | 24.96 | O 98% | 0.36 | 0.33 | 0.29 | 0.33 |
| 140 | 25.16 | O 78% | 0.24 | 0.29 | 0.40 | 0.31 |
| 141 | 27.54 | O 99% | 0.21 | 0.32 | 0.14 | 0.22 |
| 142 | 29.90 | O 54% | 0.20 | 0.31 | 0.10 | 0.20 |
| 143 | 30.15 | O 55% | 0.26 | 0.25 | 0.18 | 0.23 |
| 144 | 30.58 | O 57% | 0.19 | 0.26 | 0.12 | 0.19 |

Over the whole mesh, with the branches numbered by frequency at each wave vector:

| Branch | Range (THz) | Mean γ | Its standard deviation | Heat capacity at 300 K (k) | Mostly |
| --- | --- | --- | --- | --- | --- |
| 1 | 0.02 to 0.65 | 4.74 | 4.86 | 0.992 | Cs 71% |
| 2 | 0.17 to 0.78 | 2.28 | 1.14 | 0.999 | Cs 75% |
| 3 | 0.38 to 0.89 | 2.30 | 0.92 | 0.999 | Cs 75% |
| 4 | 0.49 to 0.96 | 2.84 | 0.76 | 0.999 | Cs 80% |
| 5 | 0.65 to 1.06 | 2.49 | 0.70 | 0.998 | Cs 80% |
| 6 | 0.77 to 1.11 | 2.71 | 0.68 | 0.998 | Cs 81% |
| 7 | 0.88 to 1.14 | 2.84 | 0.53 | 0.998 | Cs 82% |
| 8 | 0.98 to 1.18 | 2.93 | 0.54 | 0.997 | Cs 83% |
| 9 | 1.05 to 1.22 | 2.89 | 0.44 | 0.997 | Cs 84% |
| 10 | 1.14 to 1.28 | 2.83 | 0.44 | 0.997 | Cs 85% |
| 11 | 1.17 to 1.29 | 2.79 | 0.38 | 0.997 | Cs 85% |
| 12 | 1.21 to 1.35 | 2.90 | 0.41 | 0.997 | Cs 86% |
| 13 | 1.25 to 1.38 | 2.86 | 0.34 | 0.996 | Cs 86% |
| 14 | 1.30 to 1.40 | 2.74 | 0.36 | 0.996 | Cs 85% |
| 15 | 1.34 to 1.43 | 2.75 | 0.35 | 0.996 | Cs 86% |
| 16 | 1.38 to 1.48 | 2.72 | 0.40 | 0.996 | Cs 86% |
| 17 | 1.43 to 1.50 | 2.63 | 0.29 | 0.995 | Cs 84% |
| 18 | 1.46 to 1.53 | 2.64 | 0.31 | 0.995 | Cs 84% |
| 19 | 1.50 to 1.58 | 2.43 | 0.29 | 0.995 | Cs 85% |
| 20 | 1.54 to 1.60 | 2.41 | 0.24 | 0.995 | Cs 85% |
| 21 | 1.56 to 1.65 | 2.37 | 0.22 | 0.995 | Cs 85% |
| 22 | 1.59 to 1.67 | 2.35 | 0.21 | 0.994 | Cs 85% |
| 23 | 1.63 to 1.71 | 2.29 | 0.23 | 0.994 | Cs 85% |
| 24 | 1.66 to 1.75 | 2.23 | 0.21 | 0.994 | Cs 83% |
| 25 | 1.69 to 1.78 | 2.20 | 0.21 | 0.994 | Cs 83% |
| 26 | 1.72 to 1.83 | 2.18 | 0.20 | 0.993 | Cs 83% |
| 27 | 1.77 to 1.88 | 2.08 | 0.20 | 0.993 | Cs 82% |
| 28 | 1.81 to 1.90 | 2.09 | 0.22 | 0.993 | Cs 81% |
| 29 | 1.86 to 1.94 | 2.02 | 0.20 | 0.992 | Cs 81% |
| 30 | 1.90 to 1.97 | 2.02 | 0.22 | 0.992 | Cs 81% |
| 31 | 1.95 to 2.03 | 2.07 | 0.23 | 0.992 | Cs 82% |
| 32 | 1.99 to 2.07 | 2.03 | 0.22 | 0.991 | Cs 81% |
| 33 | 2.02 to 2.10 | 1.99 | 0.23 | 0.991 | Cs 81% |
| 34 | 2.06 to 2.16 | 1.88 | 0.17 | 0.991 | Cs 81% |
| 35 | 2.09 to 2.18 | 1.90 | 0.17 | 0.990 | Cs 81% |
| 36 | 2.12 to 2.22 | 1.92 | 0.15 | 0.990 | Cs 80% |
| 37 | 2.17 to 2.25 | 1.87 | 0.18 | 0.990 | Cs 80% |
| 38 | 2.20 to 2.32 | 1.91 | 0.23 | 0.989 | Cs 79% |
| 39 | 2.26 to 2.35 | 1.92 | 0.20 | 0.989 | Cs 79% |
| 40 | 2.29 to 2.40 | 1.98 | 0.17 | 0.988 | Cs 80% |
| 41 | 2.33 to 2.45 | 1.92 | 0.18 | 0.988 | Cs 80% |
| 42 | 2.37 to 2.48 | 1.95 | 0.14 | 0.988 | Cs 77% |
| 43 | 2.42 to 2.54 | 2.05 | 0.19 | 0.987 | Cs 72% |
| 44 | 2.47 to 2.58 | 2.12 | 0.17 | 0.987 | Cs 68% |
| 45 | 2.53 to 2.64 | 2.06 | 0.24 | 0.986 | Cs 64% |
| 46 | 2.58 to 2.68 | 2.13 | 0.19 | 0.985 | Cs 61% |
| 47 | 2.62 to 2.73 | 2.32 | 0.22 | 0.985 | Cs 55% |
| 48 | 2.65 to 2.78 | 2.24 | 0.23 | 0.984 | Cs 60% |
| 49 | 2.73 to 2.83 | 2.16 | 0.20 | 0.984 | Cs 56% |
| 50 | 2.78 to 2.89 | 2.28 | 0.20 | 0.983 | Cs 43% |
| 51 | 2.83 to 2.93 | 2.22 | 0.16 | 0.982 | Cs 40% |
| 52 | 2.90 to 3.01 | 2.20 | 0.20 | 0.982 | O 41% |
| 53 | 2.98 to 3.06 | 1.92 | 0.33 | 0.981 | O 39% |
| 54 | 3.03 to 3.15 | 2.22 | 0.34 | 0.980 | O 43% |
| 55 | 3.10 to 3.19 | 2.02 | 0.16 | 0.979 | O 48% |
| 56 | 3.14 to 3.25 | 1.97 | 0.21 | 0.978 | O 50% |
| 57 | 3.19 to 3.32 | 2.03 | 0.24 | 0.978 | O 54% |
| 58 | 3.26 to 3.37 | 2.06 | 0.20 | 0.977 | O 54% |
| 59 | 3.28 to 3.42 | 2.07 | 0.19 | 0.976 | O 56% |
| 60 | 3.33 to 3.48 | 2.11 | 0.22 | 0.975 | O 57% |
| 61 | 3.39 to 3.57 | 2.04 | 0.19 | 0.974 | O 56% |
| 62 | 3.48 to 3.63 | 1.94 | 0.21 | 0.973 | O 57% |
| 63 | 3.54 to 3.69 | 1.82 | 0.21 | 0.973 | O 56% |
| 64 | 3.60 to 3.76 | 1.81 | 0.19 | 0.971 | O 59% |
| 65 | 3.69 to 3.82 | 1.71 | 0.14 | 0.970 | O 62% |
| 66 | 3.76 to 3.91 | 1.64 | 0.10 | 0.969 | O 62% |
| 67 | 3.84 to 3.98 | 1.62 | 0.12 | 0.968 | O 64% |
| 68 | 3.88 to 4.03 | 1.61 | 0.16 | 0.967 | O 64% |
| 69 | 3.95 to 4.08 | 1.57 | 0.17 | 0.966 | O 65% |
| 70 | 3.97 to 4.14 | 1.56 | 0.13 | 0.965 | O 65% |
| 71 | 4.04 to 4.19 | 1.53 | 0.14 | 0.964 | O 67% |
| 72 | 4.11 to 4.24 | 1.51 | 0.19 | 0.963 | O 71% |
| 73 | 4.24 to 4.36 | 1.44 | 0.16 | 0.962 | O 68% |
| 74 | 4.28 to 4.40 | 1.42 | 0.17 | 0.961 | O 69% |
| 75 | 4.35 to 4.46 | 1.42 | 0.28 | 0.960 | O 72% |
| 76 | 4.41 to 4.52 | 1.64 | 0.12 | 0.958 | O 78% |
| 77 | 4.48 to 4.60 | 1.51 | 0.12 | 0.957 | O 76% |
| 78 | 4.55 to 4.69 | 1.66 | 0.20 | 0.956 | O 77% |
| 79 | 4.65 to 4.87 | 1.65 | 0.10 | 0.953 | O 71% |
| 80 | 4.82 to 5.02 | 1.49 | 0.07 | 0.950 | O 64% |
| 81 | 5.09 to 5.32 | 1.29 | 0.27 | 0.944 | O 52% |
| 82 | 5.27 to 5.48 | 0.93 | 0.24 | 0.941 | Na 52% |
| 83 | 5.79 to 5.89 | 1.47 | 0.16 | 0.931 | Na 79% |
| 84 | 5.99 to 6.09 | 1.45 | 0.22 | 0.926 | Na 77% |
| 85 | 6.09 to 6.22 | 0.47 | 0.34 | 0.924 | Na 74% |
| 86 | 6.14 to 6.51 | 0.98 | 0.22 | 0.921 | Na 73% |
| 87 | 6.81 to 6.99 | 1.63 | 0.04 | 0.906 | Na 75% |
| 88 | 7.17 to 7.22 | 1.12 | 0.03 | 0.897 | Na 74% |
| 89 | 7.40 to 7.52 | 0.72 | 0.01 | 0.889 | Na 61% |
| 90 | 7.73 to 7.87 | 1.19 | 0.03 | 0.880 | Na 74% |
| 91 | 8.35 to 8.49 | 0.16 | 0.03 | 0.861 | O 93% |
| 92 | 8.47 to 8.61 | 0.21 | 0.05 | 0.858 | O 88% |
| 93 | 8.64 to 8.74 | 0.15 | 0.06 | 0.853 | O 87% |
| 94 | 8.74 to 8.83 | 0.16 | 0.03 | 0.850 | O 88% |
| 95 | 8.79 to 8.97 | 0.08 | 0.04 | 0.847 | O 87% |
| 96 | 8.99 to 9.11 | −0.18 | 0.05 | 0.842 | O 85% |
| 97 | 9.13 to 9.20 | 0.11 | 0.04 | 0.839 | O 85% |
| 98 | 9.39 to 9.49 | 0.23 | 0.10 | 0.830 | O 93% |
| 99 | 9.47 to 9.55 | 0.19 | 0.07 | 0.828 | O 92% |
| 100 | 9.55 to 9.66 | 0.13 | 0.13 | 0.825 | O 91% |
| 101 | 9.59 to 9.74 | 0.21 | 0.10 | 0.823 | O 93% |
| 102 | 9.68 to 9.80 | 0.26 | 0.06 | 0.820 | O 92% |
| 103 | 9.75 to 9.88 | 0.29 | 0.04 | 0.818 | O 90% |
| 104 | 9.83 to 9.94 | 0.29 | 0.03 | 0.815 | O 89% |
| 105 | 9.93 to 10.01 | 0.33 | 0.02 | 0.813 | O 85% |
| 106 | 10.34 to 10.40 | 0.39 | 0.02 | 0.799 | O 93% |
| 107 | 10.41 to 10.63 | 0.15 | 0.01 | 0.794 | O 78% |
| 108 | 10.51 to 10.70 | 0.14 | 0.01 | 0.791 | O 79% |
| 109 | 10.91 to 11.02 | 0.25 | 0.01 | 0.779 | O 82% |
| 110 | 11.05 to 11.11 | 0.18 | 0.01 | 0.775 | O 81% |
| 111 | 11.13 to 11.21 | 0.31 | 0.01 | 0.772 | O 78% |
| 112 | 11.33 to 11.44 | 0.31 | 0.01 | 0.764 | O 77% |
| 113 | 11.92 to 12.02 | 0.26 | 0.01 | 0.743 | O 92% |
| 114 | 12.03 to 12.15 | 0.22 | 0.02 | 0.739 | O 84% |
| 115 | 12.14 to 12.23 | 0.22 | 0.01 | 0.735 | O 88% |
| 116 | 12.26 to 12.38 | 0.25 | 0.02 | 0.730 | O 88% |
| 117 | 12.66 to 12.78 | 0.36 | 0.01 | 0.717 | O 80% |
| 118 | 16.46 to 16.52 | 0.13 | 0.00 | 0.577 | O 78% |
| 119 | 16.78 to 16.82 | 0.10 | 0.00 | 0.566 | O 77% |
| 120 | 17.10 to 17.16 | 0.19 | 0.00 | 0.554 | O 76% |
| 121 | 21.61 to 21.81 | 0.38 | 0.01 | 0.398 | O 78% |
| 122 | 21.87 to 22.03 | 0.38 | 0.01 | 0.391 | O 78% |
| 123 | 22.02 to 22.20 | 0.39 | 0.01 | 0.385 | O 78% |
| 124 | 22.26 to 22.40 | 0.39 | 0.01 | 0.380 | O 78% |
| 125 | 22.37 to 22.60 | 0.36 | 0.02 | 0.375 | O 78% |
| 126 | 22.54 to 22.88 | 0.38 | 0.02 | 0.369 | O 78% |
| 127 | 23.37 to 23.64 | 0.35 | 0.01 | 0.347 | O 71% |
| 128 | 23.82 to 23.96 | 0.32 | 0.01 | 0.334 | O 68% |
| 129 | 23.91 to 24.06 | 0.32 | 0.01 | 0.331 | O 69% |
| 130 | 24.06 to 24.23 | 0.32 | 0.01 | 0.327 | O 71% |
| 131 | 24.17 to 24.41 | 0.32 | 0.01 | 0.322 | O 77% |
| 132 | 24.32 to 24.50 | 0.32 | 0.02 | 0.320 | O 81% |
| 133 | 24.46 to 24.59 | 0.30 | 0.01 | 0.316 | O 88% |
| 134 | 24.53 to 24.70 | 0.32 | 0.02 | 0.314 | O 88% |
| 135 | 24.68 to 24.78 | 0.29 | 0.01 | 0.312 | O 89% |
| 136 | 24.71 to 24.89 | 0.30 | 0.02 | 0.309 | O 84% |
| 137 | 24.84 to 24.98 | 0.31 | 0.01 | 0.306 | O 97% |
| 138 | 24.93 to 25.03 | 0.33 | 0.01 | 0.305 | O 97% |
| 139 | 24.97 to 25.24 | 0.30 | 0.01 | 0.301 | O 79% |
| 140 | 25.16 to 25.52 | 0.31 | 0.01 | 0.296 | O 73% |
| 141 | 27.54 to 27.56 | 0.22 | 0.00 | 0.243 | O 99% |
| 142 | 29.87 to 30.13 | 0.21 | 0.01 | 0.193 | O 55% |
| 143 | 30.14 to 30.39 | 0.24 | 0.00 | 0.188 | O 55% |
| 144 | 30.59 to 30.77 | 0.19 | 0.01 | 0.181 | O 56% |

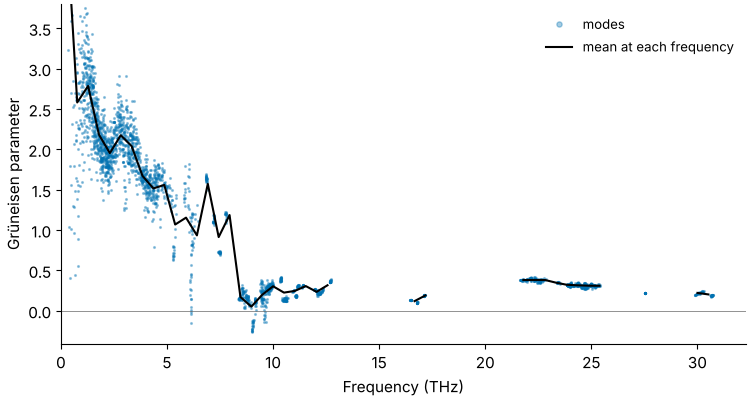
The volume Grüneisen parameters of 2,500 modes of S321 picked at random from the mesh, of which 15 lie outside the plot. A positive one softens as the crystal swells. Modes with a negative one hold 1.1% of the heat capacity at 300 K.

#### Expansion to first order

Warming at a fixed cell builds up a thermal pressure, positive in compression, whose slope with temperature is Σ c·γᵢ/V over the modes, where c is a mode's heat capacity. Letting the cell yield turns that into α = S·Σ c·γ/V. At 300 K, Cv = 2.4740 k per atom and V = 21.129 Å³ per atom, so Cv/V = 1.6166 MPa/K.

| Direction | γ, weighted by heat capacity | Thermal pressure's slope (MPa/K) | α (10⁻⁶/K) |
| --- | --- | --- | --- |
| xx | 1.551 | 2.508 | 25.14 |
| yy | 1.694 | 2.739 | 35.87 |
| zz | 1.472 | 2.380 | 15.16 |
| yz | −0.074 | −0.120 | −6.51 |
| xz | 0.128 | 0.207 | 14.10 |
| xy | −0.080 | −0.129 | −6.38 |

The first three add up to a volume coefficient of 76.2×10⁻⁶/K, and the shears are engineering strains. The tensor's principal values are 11.4, 26.8, 38.0×10⁻⁶/K. Zero-point motion alone swells the static cell by 0.70% in volume. The heat capacity at constant pressure adds T·V·α·C·α, which is 0.0927 k per atom at 300 K.

| T (K) | γ = αBV/Cv | α along a (10⁻⁶/K) | along b | along c | α volume | Volume over the static one (%) | Cp (J/(K mol of atoms)) |
| --- | --- | --- | --- | --- | --- | --- | --- |
| 30 | 2.455 | 10.84 | 21.52 | 0.14 | 30.19 | 0.740 | 5.247 |
| 40 | 2.347 | 14.61 | 24.44 | 3.62 | 40.04 | 0.775 | 7.289 |
| 50 | 2.270 | 17.26 | 26.35 | 6.62 | 47.43 | 0.819 | 8.944 |
| 75 | 2.121 | 20.95 | 29.37 | 11.50 | 58.84 | 0.954 | 11.921 |
| 100 | 1.999 | 22.61 | 31.25 | 14.06 | 64.85 | 1.109 | 13.992 |
| 125 | 1.902 | 23.47 | 32.52 | 15.53 | 68.39 | 1.276 | 15.561 |
| 150 | 1.825 | 23.97 | 33.42 | 16.45 | 70.66 | 1.450 | 16.808 |
| 200 | 1.712 | 24.55 | 34.60 | 17.52 | 73.41 | 1.811 | 18.725 |
| 250 | 1.633 | 24.90 | 35.35 | 18.10 | 75.06 | 2.182 | 20.183 |
| 300 | 1.576 | 25.16 | 35.87 | 18.46 | 76.17 | 2.561 | 21.340 |
| 350 | 1.534 | 25.35 | 36.25 | 18.69 | 76.97 | 2.943 | 22.273 |
| 400 | 1.502 | 25.50 | 36.54 | 18.86 | 77.56 | 3.330 | 23.033 |
| 450 | 1.478 | 25.62 | 36.75 | 18.98 | 78.01 | 3.719 | 23.661 |
| 500 | 1.460 | 25.71 | 36.93 | 19.07 | 78.35 | 4.110 | 24.189 |
| 600 | 1.435 | 25.85 | 37.17 | 19.19 | 78.84 | 4.896 | 25.032 |
| 700 | 1.418 | 25.94 | 37.33 | 19.26 | 79.16 | 5.686 | 25.689 |

Under 30 K the mesh is too coarse for the few modes that count. By 800 K the strain from warming has passed 1.7% in the mean or 3% in one direction, and a theory of first order gives no value.

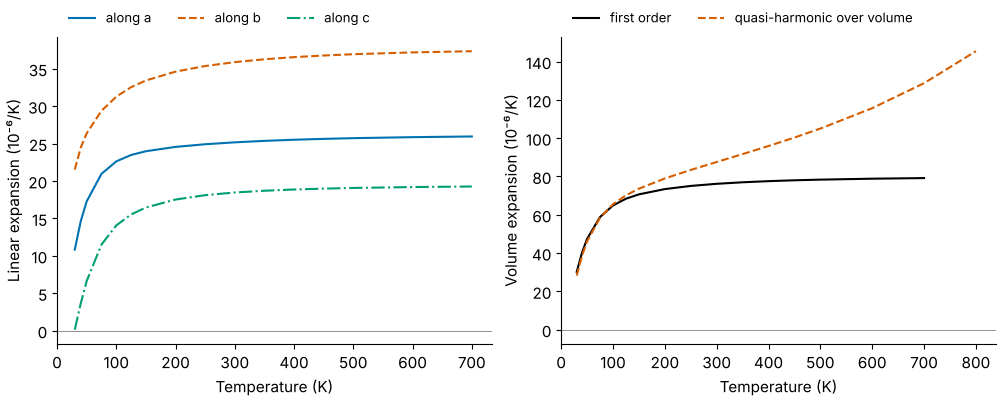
The coefficients of thermal expansion of S321, along the conventional cell's axes to first order (left) and of its volume (right). The first-order curves end before the strain from warming passes 1.7% in the mean or 3% in one direction. The quasi-harmonic curve ends where its least free energy leaves the volumes in the fit, or at 1,000 K.

#### The quasi-harmonic approximation over volume

At each of these volumes the cell's shape and the atoms were relaxed in the static potential, and the phonons were calculated again. Energies are in meV per atom, the static one being measured from the static minimum.

| Change (%) | Volume (Å³/atom) | Static energy | Static pressure (GPa) | Lowest mode (THz) | Mean (THz) | Phonons' free energy at 0 K | 300 K | 600 K | 900 K | In the fit |
| --- | --- | --- | --- | --- | --- | --- | --- | --- | --- | --- |
| −3.5 | 20.389 | 1.84 | 1.305 | 0.09 | 8.454 | 52.44 | −2.73 | −128.41 | −291.60 | no |
| −2.0 | 20.706 | −0.12 | 0.689 | 0.08 | 8.370 | 51.92 | −4.44 | −131.67 | −296.43 | no |
| −1.0 | 20.917 | 0.22 | 0.339 | 0.03 | 8.303 | 51.51 | −6.31 | −135.30 | −301.84 | yes |
| 0.0 | 21.129 | 0.00 | 0.000 | 0.01i | 8.255 | 51.21 | −7.35 | −137.29 | −304.80 | yes |
| 1.0 | 21.340 | 0.22 | −0.327 | 0.04 | 8.205 | 50.90 | −8.47 | −139.43 | −307.98 | yes |
| 2.0 | 21.551 | 0.85 | −0.635 | 0.00i | 8.157 | 50.60 | −9.54 | −141.46 | −311.00 | yes |
| 3.5 | 21.868 | 2.54 | −1.063 | 0.03i | 8.085 | 50.16 | −11.29 | −144.83 | −316.00 | yes |
| 5.0 | 22.185 | 5.03 | −1.449 | 0.07i | 8.018 | 49.74 | −12.90 | −147.93 | −320.62 | yes |
| 7.0 | 22.608 | 9.47 | −1.908 | 0.09i | 7.932 | 49.20 | −15.13 | −152.22 | −327.00 | yes |
| 9.5 | 23.136 | 16.58 | −2.380 | 0.11i | 7.833 | 48.59 | −18.02 | −157.84 | −335.37 | yes |

Modes that are imaginary or under 0.1 THz are left out of the sums, and take their entropy with them. So the fit uses the longest run of volumes round the static one in which a real lowest mode keeps a third of its frequency, the share that is left out changes by under 0.05%, the cell relaxed, and the results lie on smooth curves.

The static energy is fitted by a third-order Birch–Murnaghan curve, which gives the calculated pressures within 0.02 GPa, and the phonons' free energy by a parabola, which misses it at 300 K by at most 0.058 meV per atom. Their sum F is least at the equilibrium volume. There B = V·∂²F/∂V², α = (∂s/∂V)/B with s the entropy, and Cp = Cv + T·V·B·α².

| T (K) | Volume (Å³/atom) | B (GPa) | α volume (10⁻⁶/K) | The same to first order | Cp (J/(K mol of atoms)) |
| --- | --- | --- | --- | --- | --- |
| 0 | 21.2763 | 33.3 | 0.0 | 0.0 | 0.000 |
| 50 | 21.2990 | 32.9 | 46.1 | 47.4 | 9.050 |
| 75 | 21.3273 | 32.5 | 58.5 | 58.8 | 12.010 |
| 100 | 21.3606 | 32.1 | 65.5 | 64.9 | 14.065 |
| 125 | 21.3966 | 31.7 | 70.2 | 68.4 | 15.627 |
| 150 | 21.4354 | 31.3 | 73.6 | 70.7 | 16.872 |
| 200 | 21.5175 | 30.5 | 79.0 | 73.4 | 18.801 |
| 250 | 21.6046 | 29.6 | 83.4 | 75.1 | 20.290 |
| 300 | 21.6972 | 28.7 | 87.6 | 76.2 | 21.495 |
| 350 | 21.7948 | 27.8 | 91.7 | 77.0 | 22.493 |
| 400 | 21.8975 | 26.9 | 95.9 | 77.6 | 23.337 |
| 450 | 22.0051 | 26.0 | 100.3 | 78.0 | 24.071 |
| 500 | 22.1182 | 25.1 | 105.0 | 78.4 | 24.731 |
| 600 | 22.3633 | 23.1 | 115.7 | 78.8 | 25.937 |
| 700 | 22.6379 | 21.1 | 128.7 | 79.2 | 27.133 |
| 800 | 22.9490 | 18.9 | 145.4 | none | 28.475 |

By 900 K the least free energy has left the volumes in the fit, and no value is given.

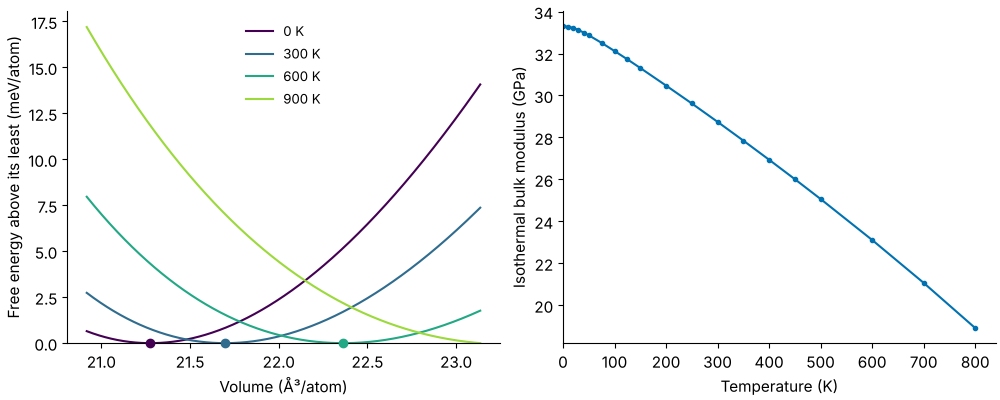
The fitted quasi-harmonic free energy of S321 against volume, each curve measured from its own lowest value, with a dot on each minimum that lies inside the range (left). The bulk modulus is the curvature at the minimum (right).

#### Error bars

The first-order calculation was repeated with a supercell of 816 atoms, a mesh of 6×6×4 and strains of ±1.0%. Its lowest mode is 0.17i THz. At 300 K the two runs give the following.

| Run | α along a (10⁻⁶/K) | along b | along c | α volume | γ = αBV/Cv | Static B (GPa) | Cp (J/(K mol of atoms)) | Entropy (J/(K mol of atoms)) |
| --- | --- | --- | --- | --- | --- | --- | --- | --- |
| Main | 25.16 | 35.87 | 18.46 | 76.17 | 1.58 | 33.44 | 21.34 | 33.40 |
| Repeated | 22.87 | 36.51 | 22.26 | 79.51 | 1.64 | 33.43 | 21.61 | 33.41 |

The fit over volume was repeated without an outer volume.

| Fit | B (GPa) | α volume (10⁻⁶/K) |
| --- | --- | --- |
| All volumes | 28.74 | 87.57 |
| Without the smallest | 28.95 | 87.27 |
| Without the largest | 28.95 | 86.86 |

| Value | Source | Arithmetic | Change |
| --- | --- | --- | --- |
| Volume expansion, first order (10⁻⁶/K) | supercell, mesh and strain | 79.51 − 76.17 | 3.34 |
| Volume expansion, first order (10⁻⁶/K) | the two theories | 87.57 − 76.17 | 11.40 |
| Volume expansion, quasi-harmonic over volume (10⁻⁶/K) | the two theories | 76.17 − 87.57 | −11.40 |
| Volume expansion, quasi-harmonic over volume (10⁻⁶/K) | the fit's range | 86.86 − 87.57 | −0.71 |
| Grüneisen parameter, αBV/Cv | supercell, mesh and strain | 1.64 − 1.58 | 0.06 |
| Grüneisen parameter, αBV/Cv | the two theories | 11.40 × 0.0207, which is BV/Cv in 10⁶ K | 0.24 |
| Cp (J/(K mol of atoms)) | supercell, mesh and strain | 21.61 − 21.34 | 0.27 |
| Cp (J/(K mol of atoms)) | the expansion's bar | 2 × 11.88/76.17 × 0.77, which is Cp − Cv | 0.24 |
| Vibrational entropy (J/(K mol of atoms)) | supercell, mesh and strain | 33.41 − 33.40 | 0.01 |
| Static bulk modulus (GPa) | supercell, mesh and strain | 33.43 − 33.44 | −0.01 |
| Bulk modulus, quasi-harmonic over volume (GPa) | the fit's range | 28.95 − 28.74 | 0.21 |

A value's bar is the root of the sum of the squares of its changes, and at least one in the last place that is printed.

### The polymorph's values

| At 300 K | Value | Error bar | The bar covers |
| --- | --- | --- | --- |
| Volume expansion, first order (10⁻⁶/K) | 76.2 | ±11.9 | supercell, mesh and strain; the two theories |
| Volume expansion, quasi-harmonic over volume (10⁻⁶/K) | 87.6 | ±11.4 | the two theories; the fit's range |
| Grüneisen parameter, αBV/Cv | 1.58 | ±0.25 | supercell, mesh and strain; the two theories |
| Cp (J/(K mol of atoms)) | 21.34 | ±0.36 | supercell, mesh and strain; the expansion's bar |
| Vibrational entropy (J/(K mol of atoms)) | 33.40 | ±0.01 | supercell, mesh and strain |
| Static bulk modulus (GPa) | 33.4 | ±0.1 | supercell, mesh and strain |
| Bulk modulus, quasi-harmonic over volume (GPa) | 28.7 | ±0.2 | the fit's range |
| Cp (J/(g K)) | 0.361 | ±0.006 | supercell, mesh and strain; the expansion's bar |
| Debye temperature of the hot limit, from the mean square frequency (K) | 724 | not calculated | nothing |

The linear expansion of S321 at 300 K, to first order and in 10⁻⁶/K, is:

| Run | Along a | Along b | Along c | Least principal value | Middle | Greatest |
| --- | --- | --- | --- | --- | --- | --- |
| Main | 25.2 | 35.9 | 18.5 | 11.4 | 26.8 | 38.0 |
| Repeated with other settings | 22.9 | 36.5 | 22.3 | −12.6 | 36.0 | 56.1 |

As a test, six supercells were drawn from the harmonic phonons' own distribution of displacements, with zero-point motion. This is the rms force that the harmonic constants miss in them, as a share of the whole, at the first of 100, 300 and 600 K where it passes 40%. The test's supercell is smaller than the phonons', and has harmonic constants of its own. A large share need not shift an element's mean frequency much.

| T (K) | All atoms of S321 | O | Na | P | V | As | Nb | Cs |
| --- | --- | --- | --- | --- | --- | --- | --- | --- |
| 300 | 46% | 55% | 47% | 22% | 23% | 42% | 33% | 45% |

No bar covers anharmonicity beyond the quasi-harmonic level or the functional's error. The two runs' linear values differ by over half of their range, so the anisotropy isn't resolved. With the force constants interpolated between the supercell's own wave vectors, S321 has imaginary modes down to 0.06i THz, which are left out of any sum that meets them. At q = (0, 0, 1/2) in the conventional cell's reciprocal axes, interpolation gives 0.06i THz, and a supercell that holds that wave vector gives 0.28 THz. So that mode is an artefact of the interpolation. In S321 46% of the rms force at 300 K isn't harmonic, so its values at that temperature and above are rough. No separate long-range electric term is added to the phonons, so the splitting of longitudinal from transverse optical modes is missing at Γ and rough near it. Values above room temperature assume that the phase survives.

## Thermal conductivity of the lattice of polymorph S321

The phonons here are calculated in the learned interatomic potential that was used for the structure search.

Phonons carry heat in two ways. Each mode travels as a particle until it is scattered, which gives κ = Σ c·v·v·τ/V from its heat capacity c, group velocity v and lifetime τ. Where branches lie closer together than their widths, heat also passes between them like a wave. That second part, the coherence, comes from the terms of the Green–Kubo formula that join two different branches at one wave vector, each weighted by a Lorentzian of their difference in frequency with the sum of their widths. It is negligible in simple crystals, but its share grows with temperature, and it can dominate in large or soft cells. Both need the modes' widths, and so the cubic part of the energy.

### Polymorph S321

The structure (48 atoms in the primitive cell) is at rest in the potential, and its harmonic constants come from a supercell of 2016 atoms.

#### How anharmonic it is

Six supercells were drawn at each temperature from the harmonic phonons' own distribution of displacements, with zero-point motion and without modes under 0.3 THz. The measure is the rms of the force that the harmonic constants miss, over the rms of the whole force. The test's supercell is smaller than the phonons', and has harmonic constants of its own. Perturbation theory is taken here to be rough where that passes 0.4.

| T (K) | All atoms | O | Na | P | V | As | Nb | Cs |
| --- | --- | --- | --- | --- | --- | --- | --- | --- |
| 100 | 0.232 | 0.269 | 0.283 | 0.169 | 0.159 | 0.225 | 0.190 | 0.248 |
| 300 | 0.456 | 0.551 | 0.468 | 0.223 | 0.227 | 0.420 | 0.331 | 0.451 |
| 600 | 0.604 | 0.697 | 0.664 | 0.300 | 0.322 | 0.477 | 0.435 | 0.588 |

#### Third-order force constants

Each atom of the primitive cell was moved by ±0.03 Å along each axis, together with each atom within 5.90 Å of it, in a supercell of 192 atoms. That took 66,672 supercells. From the force F on a third atom, Φ = −[F(+,+) − F(+,−) − F(−,+) + F(−,−)]/(4h²), where h is the step. The constants were kept for the 33,978 ordered sets of three atoms, the first in the primitive cell, that all lie within that range of one another. They should not depend on the order of the three, and averaging over the orders changed them by 0.27%. They should also sum to zero over any one atom, since moving the whole crystal costs nothing. The cut-off breaks that rule slightly, and restoring it changed them by 0.36%.

#### Widths

A mode decays into two others, or merges with one, at a rate given by the golden rule, and its width is that rate over 2π. The sum runs over a mesh of 90 wave vectors, of which 46 are distinct, with tetrahedra for the conservation of energy. Natural isotopes add a width that doesn't depend on temperature. Widths here are full widths in THz, and a lifetime is τ = 1/(2π × width). These are the optical modes at Γ. The rule fails for a mode that is wider than its frequency, and overstates the isotopes' width in a flat branch. No separate long-range electric term is added to the phonons, so the splitting of longitudinal from transverse optical modes is missing at Γ and rough near it.

| Mode | THz | Width at 100 K | 300 K | 600 K | From isotopes | Lifetime at 300 K (ps) |
| --- | --- | --- | --- | --- | --- | --- |
| 4 | 0.43 | 0.1389 | 0.4280 | overdamped | 0.0000 | 0.372 |
| 5 | 0.63 | 0.0558 | 0.1750 | 0.3517 | 0.0000 | 0.909 |
| 6 | 0.76 | 0.0782 | 0.2480 | 0.4989 | 0.0000 | 0.642 |
| 7 | 0.99 | 0.0757 | 0.2398 | 0.4824 | 0.0000 | 0.664 |
| 8 | 1.11 | 0.0783 | 0.2449 | 0.4919 | 0.0000 | 0.650 |
| 9 | 1.16 | 0.0827 | 0.2611 | 0.5250 | 0.0000 | 0.610 |
| 10 | 1.18 | 0.0579 | 0.1834 | 0.3689 | 0.0000 | 0.868 |
| 11 | 1.19 | 0.0387 | 0.1226 | 0.2466 | 0.0000 | 1.30 |
| 12 | 1.21 | 0.0586 | 0.1834 | 0.3683 | 0.0000 | 0.868 |
| 13 | 1.29 | 0.0424 | 0.1338 | 0.2691 | 0.0000 | 1.19 |
| 14 | 1.33 | 0.0488 | 0.1552 | 0.3124 | 0.0000 | 1.03 |
| 15 | 1.36 | 0.0773 | 0.2412 | 0.4844 | 0.0000 | 0.660 |
| 16 | 1.41 | 0.0497 | 0.1572 | 0.3161 | 0.0000 | 1.01 |
| 17 | 1.43 | 0.0478 | 0.1501 | 0.3015 | 0.0000 | 1.06 |
| 18 | 1.52 | 0.0546 | 0.1723 | 0.3465 | 0.0000 | 0.923 |
| 19 | 1.54 | 0.1100 | 0.3402 | 0.6826 | 0.0000 | 0.468 |
| 20 | 1.56 | 0.0441 | 0.1415 | 0.2852 | 0.0000 | 1.12 |
| 21 | 1.59 | 0.0597 | 0.1883 | 0.3787 | 0.0000 | 0.845 |
| 22 | 1.61 | 0.0534 | 0.1675 | 0.3365 | 0.0000 | 0.950 |
| 23 | 1.62 | 0.0563 | 0.1769 | 0.3556 | 0.0000 | 0.900 |
| 24 | 1.68 | 0.0570 | 0.1785 | 0.3587 | 0.0000 | 0.891 |
| 25 | 1.70 | 0.0634 | 0.1988 | 0.3994 | 0.0000 | 0.801 |
| 26 | 1.71 | 0.0719 | 0.2265 | 0.4553 | 0.0000 | 0.703 |
| 27 | 1.81 | 0.0670 | 0.2074 | 0.4162 | 0.0000 | 0.767 |
| 28 | 1.83 | 0.0680 | 0.2125 | 0.4268 | 0.0000 | 0.749 |
| 29 | 1.88 | 0.0609 | 0.1890 | 0.3795 | 0.0000 | 0.842 |
| 30 | 1.92 | 0.0830 | 0.2579 | 0.5179 | 0.0000 | 0.617 |
| 31 | 1.97 | 0.0604 | 0.1885 | 0.3786 | 0.0000 | 0.844 |
| 32 | 1.99 | 0.0590 | 0.1835 | 0.3685 | 0.0000 | 0.867 |
| 33 | 2.05 | 0.0655 | 0.2026 | 0.4065 | 0.0000 | 0.786 |
| 34 | 2.08 | 0.0754 | 0.2336 | 0.4689 | 0.0000 | 0.681 |
| 35 | 2.14 | 0.0871 | 0.2681 | 0.5377 | 0.0000 | 0.594 |
| 36 | 2.19 | 0.0763 | 0.2360 | 0.4735 | 0.0000 | 0.674 |
| 37 | 2.20 | 0.0721 | 0.2217 | 0.4448 | 0.0000 | 0.718 |
| 38 | 2.23 | 0.0803 | 0.2472 | 0.4959 | 0.0000 | 0.644 |
| 39 | 2.24 | 0.0780 | 0.2392 | 0.4796 | 0.0000 | 0.665 |
| 40 | 2.31 | 0.0691 | 0.2142 | 0.4302 | 0.0000 | 0.743 |
| 41 | 2.34 | 0.0933 | 0.2899 | 0.5822 | 0.0000 | 0.549 |
| 42 | 2.41 | 0.1056 | 0.3213 | 0.6438 | 0.0000 | 0.495 |
| 43 | 2.45 | 0.0958 | 0.2935 | 0.5885 | 0.0000 | 0.542 |
| 44 | 2.51 | 0.0915 | 0.2803 | 0.5620 | 0.0000 | 0.568 |
| 45 | 2.52 | 0.0854 | 0.2616 | 0.5246 | 0.0000 | 0.608 |
| 46 | 2.59 | 0.0960 | 0.2946 | 0.5909 | 0.0000 | 0.540 |
| 47 | 2.63 | 0.0823 | 0.2509 | 0.5028 | 0.0000 | 0.634 |
| 48 | 2.64 | 0.1751 | 0.5344 | 1.0712 | 0.0001 | 0.298 |
| 49 | 2.73 | 0.1367 | 0.4184 | 0.8389 | 0.0000 | 0.380 |
| 50 | 2.77 | 0.1416 | 0.4345 | 0.8716 | 0.0000 | 0.366 |
| 51 | 2.81 | 0.1189 | 0.3608 | 0.7228 | 0.0000 | 0.441 |
| 52 | 2.89 | 0.1579 | 0.4812 | 0.9645 | 0.0001 | 0.331 |
| 53 | 2.99 | 0.1307 | 0.3964 | 0.7942 | 0.0000 | 0.401 |
| 54 | 3.04 | 0.2377 | 0.7199 | 1.4421 | 0.0000 | 0.221 |
| 55 | 3.09 | 0.1298 | 0.3928 | 0.7868 | 0.0001 | 0.405 |
| 56 | 3.15 | 0.1706 | 0.5213 | 1.0459 | 0.0001 | 0.305 |
| 57 | 3.16 | 0.1606 | 0.4858 | 0.9729 | 0.0001 | 0.328 |
| 58 | 3.27 | 0.1803 | 0.5444 | 1.0908 | 0.0001 | 0.292 |
| 59 | 3.29 | 0.1448 | 0.4365 | 0.8742 | 0.0001 | 0.365 |
| 60 | 3.33 | 0.1397 | 0.4175 | 0.8353 | 0.0001 | 0.381 |
| 61 | 3.38 | 0.1220 | 0.3665 | 0.7336 | 0.0001 | 0.434 |
| 62 | 3.50 | 0.1694 | 0.5147 | 1.0323 | 0.0002 | 0.309 |
| 63 | 3.55 | 0.1124 | 0.3354 | 0.6711 | 0.0001 | 0.474 |
| 64 | 3.62 | 0.1070 | 0.3213 | 0.6431 | 0.0001 | 0.495 |
| 65 | 3.67 | 0.1160 | 0.3509 | 0.7033 | 0.0001 | 0.453 |
| 66 | 3.75 | 0.1258 | 0.3755 | 0.7511 | 0.0001 | 0.424 |
| 67 | 3.87 | 0.1309 | 0.3919 | 0.7845 | 0.0001 | 0.406 |
| 68 | 3.90 | 0.1416 | 0.4217 | 0.8434 | 0.0002 | 0.377 |
| 69 | 3.95 | 0.1583 | 0.4702 | 0.9398 | 0.0002 | 0.338 |
| 70 | 3.97 | 0.1325 | 0.3942 | 0.7885 | 0.0001 | 0.404 |
| 71 | 4.01 | 0.1466 | 0.4341 | 0.8675 | 0.0002 | 0.366 |
| 72 | 4.11 | 0.1304 | 0.3855 | 0.7705 | 0.0002 | 0.413 |
| 73 | 4.24 | 0.1324 | 0.3942 | 0.7885 | 0.0000 | 0.404 |
| 74 | 4.28 | 0.1587 | 0.4695 | 0.9390 | 0.0003 | 0.339 |
| 75 | 4.36 | 0.1443 | 0.4254 | 0.8505 | 0.0002 | 0.374 |
| 76 | 4.45 | 0.1824 | 0.5461 | 1.1033 | 0.0005 | 0.291 |
| 77 | 4.48 | 0.2114 | 0.6230 | 1.2460 | 0.0005 | 0.255 |
| 78 | 4.55 | 0.1676 | 0.5002 | 1.0019 | 0.0004 | 0.318 |
| 79 | 4.74 | 0.1127 | 0.3496 | 0.7044 | 0.0003 | 0.455 |
| 80 | 4.83 | 0.1099 | 0.3252 | 0.6523 | 0.0001 | 0.489 |
| 81 | 5.26 | 0.2084 | 0.6492 | 1.3091 | 0.0000 | 0.245 |
| 82 | 5.46 | 0.1908 | 0.5551 | 1.1085 | 0.0000 | 0.287 |
| 83 | 5.81 | 0.1265 | 0.3822 | 0.7673 | 0.0001 | 0.416 |
| 84 | 6.03 | 0.1259 | 0.3994 | 0.8088 | 0.0001 | 0.398 |
| 85 | 6.12 | 0.1367 | 0.4203 | 0.8455 | 0.0001 | 0.379 |
| 86 | 6.26 | 0.1777 | 0.5396 | 1.0830 | 0.0000 | 0.295 |
| 87 | 6.85 | 0.1471 | 0.4438 | 0.8937 | 0.0002 | 0.359 |
| 88 | 7.19 | 0.1434 | 0.4045 | 0.8053 | 0.0008 | 0.393 |
| 89 | 7.41 | 0.1034 | 0.3010 | 0.6018 | 0.0000 | 0.529 |
| 90 | 7.74 | 0.1696 | 0.4537 | 0.8979 | 0.0000 | 0.351 |
| 91 | 8.48 | 0.0416 | 0.1125 | 0.2227 | 0.0014 | 1.40 |
| 92 | 8.58 | 0.0622 | 0.1708 | 0.3387 | 0.0087 | 0.887 |
| 93 | 8.68 | 0.0678 | 0.1944 | 0.3874 | 0.0049 | 0.799 |
| 94 | 8.80 | 0.0583 | 0.1557 | 0.3077 | 0.0107 | 0.957 |
| 95 | 8.97 | 0.0837 | 0.2272 | 0.4496 | 0.0000 | 0.701 |
| 96 | 8.98 | 0.0832 | 0.2462 | 0.4923 | 0.0000 | 0.646 |
| 97 | 9.18 | 0.0500 | 0.1327 | 0.2620 | 0.0100 | 1.12 |
| 98 | 9.41 | 0.0761 | 0.2109 | 0.4187 | 0.0037 | 0.742 |
| 99 | 9.53 | 0.0529 | 0.1414 | 0.2798 | 0.0037 | 1.10 |
| 100 | 9.62 | 0.0991 | 0.2548 | 0.5011 | 0.0052 | 0.612 |
| 101 | 9.71 | 0.0812 | 0.2052 | 0.4029 | 0.0021 | 0.768 |
| 102 | 9.78 | 0.0483 | 0.1249 | 0.2461 | 0.0039 | 1.24 |
| 103 | 9.87 | 0.0533 | 0.1384 | 0.2726 | 0.0028 | 1.13 |
| 104 | 9.88 | 0.0953 | 0.2408 | 0.4720 | 0.0023 | 0.655 |
| 105 | 9.93 | 0.0595 | 0.1591 | 0.3149 | 0.0002 | 0.999 |
| 106 | 10.39 | 0.0849 | 0.2189 | 0.4316 | 0.0014 | 0.723 |
| 107 | 10.61 | 0.0207 | 0.0536 | 0.1055 | 0.0034 | 2.79 |
| 108 | 10.70 | 0.0181 | 0.0472 | 0.0930 | 0.0000 | 3.37 |
| 109 | 11.01 | 0.0239 | 0.0625 | 0.1233 | 0.0018 | 2.48 |
| 110 | 11.10 | 0.0234 | 0.0604 | 0.1191 | 0.0067 | 2.37 |
| 111 | 11.14 | 0.0520 | 0.1208 | 0.2346 | 0.0096 | 1.22 |
| 112 | 11.43 | 0.0526 | 0.1230 | 0.2391 | 0.0027 | 1.27 |
| 113 | 11.92 | 0.0220 | 0.0575 | 0.1150 | 0.0003 | 2.75 |
| 114 | 12.06 | 0.0728 | 0.1705 | 0.3347 | 0.0027 | 0.919 |
| 115 | 12.15 | 0.0465 | 0.1335 | 0.2748 | 0.0000 | 1.19 |
| 116 | 12.26 | 0.0265 | 0.1035 | 0.2227 | 0.0002 | 1.53 |
| 117 | 12.68 | 0.1394 | 0.3505 | 0.6900 | 0.0367 | 0.411 |
| 118 | 16.47 | 0.0674 | 0.1283 | 0.2387 | 0.0631 | 0.831 |
| 119 | 16.79 | 0.1104 | 0.2074 | 0.3844 | 0.0402 | 0.643 |
| 120 | 17.13 | 0.0385 | 0.0710 | 0.1313 | 0.0420 | 1.41 |
| 121 | 21.60 | 0.0211 | 0.0801 | 0.1687 | 0.0000 | 1.99 |
| 122 | 21.90 | 0.0130 | 0.0461 | 0.0957 | 0.0323 | 2.03 |
| 123 | 22.00 | 0.0136 | 0.0510 | 0.1068 | 0.0085 | 2.68 |
| 124 | 22.32 | 0.0278 | 0.0960 | 0.1995 | 0.0215 | 1.35 |
| 125 | 22.37 | 0.0194 | 0.0631 | 0.1297 | 0.0076 | 2.25 |
| 126 | 22.59 | 0.0243 | 0.0838 | 0.1731 | 0.0093 | 1.71 |
| 127 | 23.39 | 0.0230 | 0.0713 | 0.1441 | 0.0361 | 1.48 |
| 128 | 23.85 | 0.0323 | 0.1024 | 0.2077 | 0.0209 | 1.29 |
| 129 | 23.92 | 0.0163 | 0.0528 | 0.1074 | 0.0116 | 2.47 |
| 130 | 24.06 | 0.0337 | 0.1017 | 0.2046 | 0.0000 | 1.57 |
| 131 | 24.17 | 0.0163 | 0.0485 | 0.0972 | 0.0155 | 2.49 |
| 132 | 24.32 | 0.0776 | 0.1800 | 0.3462 | 0.0260 | 0.772 |
| 133 | 24.46 | 0.0341 | 0.0704 | 0.1321 | 0.0220 | 1.72 |
| 134 | 24.52 | 0.0589 | 0.1291 | 0.2452 | 0.0220 | 1.05 |
| 135 | 24.69 | 0.0426 | 0.1017 | 0.1965 | 0.0397 | 1.13 |
| 136 | 24.70 | 0.0853 | 0.1744 | 0.3266 | 0.0438 | 0.729 |
| 137 | 24.83 | 0.0341 | 0.0858 | 0.1663 | 0.0183 | 1.53 |
| 138 | 24.93 | 0.0550 | 0.1192 | 0.2236 | 0.0471 | 0.957 |
| 139 | 24.96 | 0.0494 | 0.1070 | 0.2006 | 0.0687 | 0.905 |
| 140 | 25.16 | 0.0436 | 0.1113 | 0.2157 | 0.0245 | 1.17 |
| 141 | 27.54 | 0.0095 | 0.0422 | 0.0917 | the rule fails | none |
| 142 | 29.90 | 0.0195 | 0.0503 | 0.0978 | 0.0218 | 2.21 |
| 143 | 30.15 | 0.0132 | 0.0299 | 0.0563 | 0.0022 | 4.97 |
| 144 | 30.58 | 0.0115 | 0.0251 | 0.0470 | 0.0000 | 6.34 |

Over the whole mesh at 300 K, with the branches numbered by frequency and the means weighted by heat capacity:

| Branch | Mean THz | Heat capacity (kJ/(m³ K)) | Mean speed (km/s) | Mean width (THz) | Particle conductivity (mW/(m K)) |
| --- | --- | --- | --- | --- | --- |
| 1 | 0.48 | 13.5 | 0.763 | 0.2129 | 6.0 |
| 2 | 0.65 | 13.4 | 0.693 | 0.1543 | 6.9 |
| 3 | 0.74 | 13.4 | 0.706 | 0.1844 | 3.7 |
| 4 | 0.82 | 13.6 | 0.670 | 0.1604 | 4.5 |
| 5 | 0.90 | 13.6 | 0.663 | 0.1610 | 2.9 |
| 6 | 0.98 | 13.6 | 0.537 | 0.1657 | 2.1 |
| 7 | 1.05 | 13.6 | 0.437 | 0.1661 | 1.2 |
| 8 | 1.11 | 13.6 | 0.346 | 0.1724 | 0.7 |
| 9 | 1.15 | 13.6 | 0.309 | 0.1662 | 0.6 |
| 10 | 1.20 | 13.6 | 0.278 | 0.1752 | 0.4 |
| 11 | 1.24 | 13.6 | 0.262 | 0.1788 | 0.4 |
| 12 | 1.28 | 13.6 | 0.276 | 0.1656 | 0.4 |
| 13 | 1.31 | 13.6 | 0.249 | 0.1640 | 0.4 |
| 14 | 1.35 | 13.6 | 0.248 | 0.1692 | 0.3 |
| 15 | 1.39 | 13.6 | 0.278 | 0.1810 | 0.4 |
| 16 | 1.43 | 13.6 | 0.234 | 0.1729 | 0.3 |
| 17 | 1.46 | 13.6 | 0.212 | 0.1737 | 0.2 |
| 18 | 1.50 | 13.5 | 0.225 | 0.1774 | 0.3 |
| 19 | 1.53 | 13.5 | 0.195 | 0.1826 | 0.2 |
| 20 | 1.57 | 13.5 | 0.196 | 0.1897 | 0.2 |
| 21 | 1.60 | 13.5 | 0.234 | 0.1937 | 0.3 |
| 22 | 1.64 | 13.5 | 0.232 | 0.1926 | 0.3 |
| 23 | 1.67 | 13.5 | 0.232 | 0.1897 | 0.3 |
| 24 | 1.70 | 13.5 | 0.231 | 0.1964 | 0.2 |
| 25 | 1.74 | 13.5 | 0.223 | 0.1999 | 0.2 |
| 26 | 1.78 | 13.5 | 0.282 | 0.2130 | 0.3 |
| 27 | 1.83 | 13.5 | 0.288 | 0.2039 | 0.4 |
| 28 | 1.86 | 13.5 | 0.271 | 0.2040 | 0.3 |
| 29 | 1.90 | 13.5 | 0.235 | 0.2115 | 0.2 |
| 30 | 1.94 | 13.5 | 0.238 | 0.2188 | 0.2 |
| 31 | 1.98 | 13.5 | 0.225 | 0.2203 | 0.2 |
| 32 | 2.02 | 13.5 | 0.203 | 0.2182 | 0.2 |
| 33 | 2.06 | 13.5 | 0.269 | 0.2129 | 0.3 |
| 34 | 2.10 | 13.5 | 0.249 | 0.2192 | 0.2 |
| 35 | 2.13 | 13.5 | 0.237 | 0.2229 | 0.2 |
| 36 | 2.17 | 13.5 | 0.191 | 0.2270 | 0.1 |
| 37 | 2.21 | 13.5 | 0.213 | 0.2262 | 0.2 |
| 38 | 2.25 | 13.5 | 0.258 | 0.2369 | 0.3 |
| 39 | 2.30 | 13.5 | 0.254 | 0.2455 | 0.2 |
| 40 | 2.34 | 13.5 | 0.222 | 0.2458 | 0.2 |
| 41 | 2.38 | 13.5 | 0.236 | 0.2375 | 0.2 |
| 42 | 2.42 | 13.4 | 0.263 | 0.2615 | 0.2 |
| 43 | 2.47 | 13.4 | 0.227 | 0.2882 | 0.1 |
| 44 | 2.52 | 13.4 | 0.249 | 0.3338 | 0.2 |
| 45 | 2.58 | 13.4 | 0.286 | 0.3489 | 0.2 |
| 46 | 2.63 | 13.4 | 0.246 | 0.3667 | 0.1 |
| 47 | 2.68 | 13.4 | 0.210 | 0.3759 | 0.1 |
| 48 | 2.73 | 13.4 | 0.234 | 0.3590 | 0.1 |
| 49 | 2.78 | 13.4 | 0.256 | 0.3671 | 0.2 |
| 50 | 2.84 | 13.4 | 0.238 | 0.4291 | 0.1 |
| 51 | 2.90 | 13.4 | 0.176 | 0.4319 | 0.1 |
| 52 | 2.95 | 13.4 | 0.221 | 0.4284 | 0.1 |
| 53 | 3.01 | 13.4 | 0.222 | 0.4464 | 0.1 |
| 54 | 3.09 | 13.3 | 0.238 | 0.4595 | 0.1 |
| 55 | 3.16 | 13.3 | 0.218 | 0.4611 | 0.1 |
| 56 | 3.20 | 13.3 | 0.239 | 0.4497 | 0.1 |
| 57 | 3.26 | 13.3 | 0.249 | 0.4625 | 0.1 |
| 58 | 3.32 | 13.3 | 0.242 | 0.4652 | 0.1 |
| 59 | 3.36 | 13.3 | 0.227 | 0.4759 | 0.1 |
| 60 | 3.42 | 13.3 | 0.305 | 0.4670 | 0.2 |
| 61 | 3.49 | 13.3 | 0.309 | 0.4518 | 0.2 |
| 62 | 3.56 | 13.3 | 0.292 | 0.4331 | 0.2 |
| 63 | 3.61 | 13.2 | 0.277 | 0.4021 | 0.2 |
| 64 | 3.69 | 13.2 | 0.321 | 0.4126 | 0.2 |
| 65 | 3.76 | 13.2 | 0.260 | 0.4055 | 0.2 |
| 66 | 3.83 | 13.2 | 0.277 | 0.3796 | 0.2 |
| 67 | 3.90 | 13.2 | 0.265 | 0.4312 | 0.1 |
| 68 | 3.96 | 13.2 | 0.264 | 0.4383 | 0.1 |
| 69 | 4.01 | 13.2 | 0.254 | 0.4318 | 0.1 |
| 70 | 4.07 | 13.1 | 0.264 | 0.4258 | 0.1 |
| 71 | 4.13 | 13.1 | 0.260 | 0.4344 | 0.1 |
| 72 | 4.20 | 13.1 | 0.203 | 0.4127 | 0.1 |
| 73 | 4.28 | 13.1 | 0.227 | 0.4312 | 0.1 |
| 74 | 4.34 | 13.1 | 0.224 | 0.4542 | 0.1 |
| 75 | 4.41 | 13.1 | 0.203 | 0.4873 | 0.1 |
| 76 | 4.47 | 13.0 | 0.174 | 0.5024 | 0.1 |
| 77 | 4.53 | 13.0 | 0.228 | 0.5438 | 0.1 |
| 78 | 4.61 | 13.0 | 0.241 | 0.4852 | 0.1 |
| 79 | 4.76 | 13.0 | 0.296 | 0.3828 | 0.2 |
| 80 | 4.94 | 12.9 | 0.346 | 0.3786 | 0.3 |
| 81 | 5.20 | 12.9 | 0.355 | 0.4901 | 0.2 |
| 82 | 5.35 | 12.8 | 0.323 | 0.6020 | 0.2 |
| 83 | 5.83 | 12.7 | 0.166 | 0.3772 | 0.1 |
| 84 | 6.04 | 12.6 | 0.145 | 0.3948 | 0.0 |
| 85 | 6.13 | 12.6 | 0.201 | 0.4371 | 0.1 |
| 86 | 6.24 | 12.5 | 0.491 | 0.4597 | 0.5 |
| 87 | 6.85 | 12.3 | 0.198 | 0.4466 | 0.1 |
| 88 | 7.19 | 12.2 | 0.080 | 0.4117 | 0.0 |
| 89 | 7.46 | 12.1 | 0.228 | 0.3125 | 0.1 |
| 90 | 7.78 | 12.0 | 0.228 | 0.4216 | 0.1 |
| 91 | 8.42 | 11.7 | 0.214 | 0.1551 | 0.2 |
| 92 | 8.55 | 11.7 | 0.214 | 0.1706 | 0.2 |
| 93 | 8.69 | 11.6 | 0.200 | 0.1748 | 0.2 |
| 94 | 8.79 | 11.6 | 0.156 | 0.1703 | 0.1 |
| 95 | 8.89 | 11.5 | 0.264 | 0.2033 | 0.3 |
| 96 | 9.04 | 11.5 | 0.177 | 0.2286 | 0.1 |
| 97 | 9.16 | 11.4 | 0.110 | 0.1781 | 0.0 |
| 98 | 9.43 | 11.3 | 0.168 | 0.1951 | 0.1 |
| 99 | 9.51 | 11.3 | 0.165 | 0.2222 | 0.1 |
| 100 | 9.60 | 11.2 | 0.208 | 0.2066 | 0.2 |
| 101 | 9.66 | 11.2 | 0.229 | 0.1599 | 0.2 |
| 102 | 9.74 | 11.2 | 0.205 | 0.1768 | 0.2 |
| 103 | 9.80 | 11.1 | 0.241 | 0.1673 | 0.2 |
| 104 | 9.89 | 11.1 | 0.251 | 0.1861 | 0.2 |
| 105 | 9.97 | 11.1 | 0.177 | 0.1903 | 0.1 |
| 106 | 10.36 | 10.9 | 0.093 | 0.2166 | 0.0 |
| 107 | 10.53 | 10.8 | 0.294 | 0.0510 | 1.2 |
| 108 | 10.61 | 10.8 | 0.275 | 0.0560 | 0.9 |
| 109 | 10.96 | 10.6 | 0.150 | 0.0719 | 0.2 |
| 110 | 11.08 | 10.5 | 0.096 | 0.0837 | 0.1 |
| 111 | 11.17 | 10.5 | 0.118 | 0.1178 | 0.1 |
| 112 | 11.38 | 10.4 | 0.156 | 0.1277 | 0.1 |
| 113 | 11.97 | 10.1 | 0.154 | 0.0908 | 0.2 |
| 114 | 12.09 | 10.1 | 0.207 | 0.1789 | 0.2 |
| 115 | 12.19 | 10.0 | 0.158 | 0.2348 | 0.1 |
| 116 | 12.33 | 9.9 | 0.201 | 0.1814 | 0.2 |
| 117 | 12.70 | 9.8 | 0.171 | 0.3352 | 0.1 |
| 118 | 16.49 | 7.9 | 0.107 | 0.1773 | 0.0 |
| 119 | 16.80 | 7.7 | 0.068 | 0.3190 | 0.0 |
| 120 | 17.12 | 7.5 | 0.083 | 0.1248 | 0.0 |
| 121 | 21.72 | 5.4 | 0.305 | 0.1056 | 0.3 |
| 122 | 21.94 | 5.3 | 0.260 | 0.0676 | 0.4 |
| 123 | 22.14 | 5.2 | 0.297 | 0.0965 | 0.4 |
| 124 | 22.33 | 5.2 | 0.301 | 0.0932 | 0.4 |
| 125 | 22.49 | 5.1 | 0.384 | 0.0974 | 0.5 |
| 126 | 22.68 | 5.0 | 0.670 | 0.0975 | 1.6 |
| 127 | 23.45 | 4.7 | 0.361 | 0.1272 | 0.5 |
| 128 | 23.88 | 4.6 | 0.246 | 0.1175 | 0.2 |
| 129 | 24.00 | 4.5 | 0.315 | 0.1111 | 0.3 |
| 130 | 24.15 | 4.5 | 0.327 | 0.1231 | 0.3 |
| 131 | 24.33 | 4.4 | 0.377 | 0.1423 | 0.4 |
| 132 | 24.41 | 4.4 | 0.347 | 0.1386 | 0.3 |
| 133 | 24.54 | 4.3 | 0.202 | 0.1724 | 0.1 |
| 134 | 24.64 | 4.3 | 0.331 | 0.1561 | 0.3 |
| 135 | 24.72 | 4.2 | 0.174 | 0.1410 | 0.1 |
| 136 | 24.81 | 4.2 | 0.260 | 0.1296 | 0.2 |
| 137 | 24.95 | 4.2 | 0.136 | 0.2087 | 0.1 |
| 138 | 24.99 | 4.1 | 0.132 | 0.1985 | 0.0 |
| 139 | 25.14 | 4.1 | 0.417 | 0.1543 | 0.4 |
| 140 | 25.30 | 4.0 | 0.770 | 0.1430 | 1.4 |
| 141 | 27.55 | 3.3 | 0.033 | the rule fails | 0.0 |
| 142 | 30.01 | 2.6 | 0.419 | 0.0705 | 0.6 |
| 143 | 30.24 | 2.6 | 0.380 | 0.0679 | 0.4 |
| 144 | 30.68 | 2.5 | 0.320 | 0.0965 | 0.2 |

The heat capacity comes to 1.62 MJ/(m³ K), and the last column to 0.0590 W/(m K). The mean mode moves at 0.26 km/s and has a width of 0.28 THz, against a mean spacing between branches of 30.77/144 = 0.21 THz. Weighted by the particle conductivity, the median speed is 0.69 km/s, the median lifetime 1.2 ps and the median mean free path 0.89 nm.

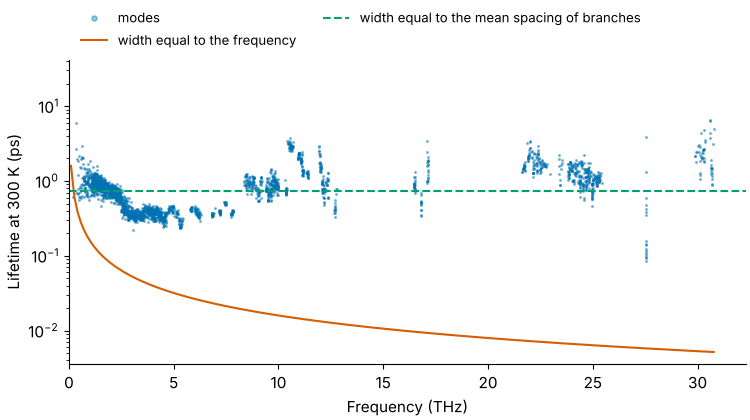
The lifetimes at 300 K of 2,500 modes of S321, picked at random from the mesh's distinct wave vectors. Modes below the dashed line overlap their neighbours, as do some above it where branches crowd. Below the solid line a mode would hardly oscillate, and 1 of those drawn lies there. The short lifetimes in flat branches from 27.5 THz up are probably artefacts of the rule for isotopes, which fails there.

#### The conductivity

Conductivities are in W/(m K). x, y and z are the Cartesian axes in which the conventional cell's unit vectors are a = (−1.000, 0.000, −0.001), b = (0.000, −1.000, 0.000), c = (−0.011, −0.285, 0.958).

| T (K) | xx | yy | zz | yz | xz | xy | Mean as particles | Mean between branches | Mean in total | Width ÷ frequency, capped at 100%, mean by heat capacity |
| --- | --- | --- | --- | --- | --- | --- | --- | --- | --- | --- |
| 50 | 0.382 | 0.400 | 0.350 | 0.017 | 0.007 | 0.001 | 0.260 | 0.118 | 0.377 | 2.1% |
| 100 | 0.329 | 0.338 | 0.341 | 0.003 | 0.003 | 0.005 | 0.134 | 0.202 | 0.336 | 3.9% |
| 150 | 0.324 | 0.330 | 0.346 | 0.000 | 0.002 | 0.006 | 0.094 | 0.239 | 0.333 | 5.5% |
| 200 | 0.327 | 0.332 | 0.353 | −0.001 | 0.002 | 0.007 | 0.076 | 0.261 | 0.337 | 6.9% |
| 300 | 0.337 | 0.341 | 0.367 | −0.001 | 0.003 | 0.007 | 0.059 | 0.290 | 0.349 | 9.5% |
| 400 | 0.347 | 0.350 | 0.378 | −0.001 | 0.003 | 0.006 | 0.050 | 0.308 | 0.358 | 12.0% |
| 500 | 0.354 | 0.356 | 0.385 | −0.001 | 0.004 | 0.006 | 0.043 | 0.322 | 0.365 | 14.5% |
| 600 | 0.359 | 0.361 | 0.390 | −0.001 | 0.004 | 0.005 | 0.038 | 0.332 | 0.370 | 17.1% |
| 750 | 0.365 | 0.366 | 0.397 | 0.000 | 0.004 | 0.004 | 0.032 | 0.344 | 0.376 | 20.8% |
| 900 | 0.370 | 0.370 | 0.402 | 0.000 | 0.004 | 0.003 | 0.028 | 0.353 | 0.381 | 24.6% |

At 300 K the principal values are 0.332, 0.346 and 0.367, and the terms between branches give 83% of the mean. From 300 to 600 K the mean goes as T to the power 0.09, where particles with a classical heat capacity would give −1. The value at 50 K hangs on few modes, and is the least sure.

With the heat capacity C, the mean conductivity gives the diffusivity κ/C, which sets how fast a change of temperature spreads, and the effusivity √(κC), which sets how much heat a surface takes up.

| T (K) | κ (W/(m K)) | C (MJ/(m³ K)) | Diffusivity (mm²/s) | Effusivity (W √s/(m² K)) |
| --- | --- | --- | --- | --- |
| 100 | 0.336 | 1.08 | 0.310 | 600 |
| 300 | 0.349 | 1.62 | 0.216 | 750 |
| 600 | 0.370 | 1.84 | 0.201 | 820 |

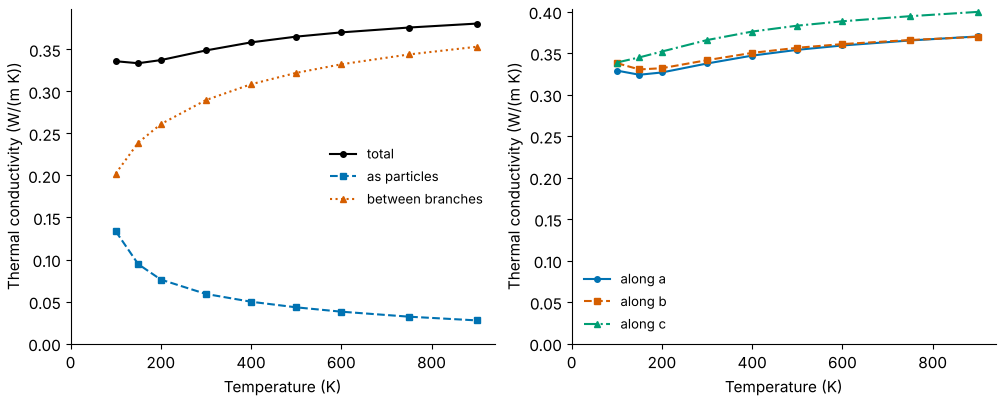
The lattice's thermal conductivity of S321, from the first run (on a mesh, with Lorentzian lines), as the mean over directions with its two parts (left), and in total along the conventional cell's axes (right).

#### Which phonons carry it

| Frequency (THz) | Particle conductivity at 300 K (mW/(m K)) |
| --- | --- |
| 0.00 to 1.54 | 31.7 |
| 1.54 to 3.08 | 7.3 |
| 3.08 to 4.62 | 3.1 |
| 4.62 to 6.15 | 1.1 |
| 6.15 to 7.69 | 0.8 |
| 7.69 to 9.23 | 1.2 |
| 9.23 to 10.77 | 3.5 |
| 10.77 to 12.31 | 0.9 |
| 12.31 to 13.85 | 0.2 |
| 13.85 to 15.39 | 0.0 |
| 15.39 to 16.92 | 0.0 |
| 16.92 to 18.46 | 0.0 |
| 18.46 to 20.00 | 0.0 |
| 20.00 to 21.54 | 0.0 |
| 21.54 to 23.08 | 3.6 |
| 23.08 to 24.62 | 2.2 |
| 24.62 to 26.16 | 2.2 |
| 26.16 to 27.69 | 0.0 |
| 27.69 to 29.23 | 0.0 |
| 29.23 to 30.77 | 1.2 |

| Mean free path up to (nm) | Share of the particle conductivity |
| --- | --- |
| 0.060 | 0.6% |
| 0.12 | 4.9% |
| 0.24 | 18.9% |
| 0.48 | 35.4% |
| 0.96 | 53.0% |
| 1.9 | 71.9% |
| 3.9 | 85.9% |
| 7.7 | 89.4% |

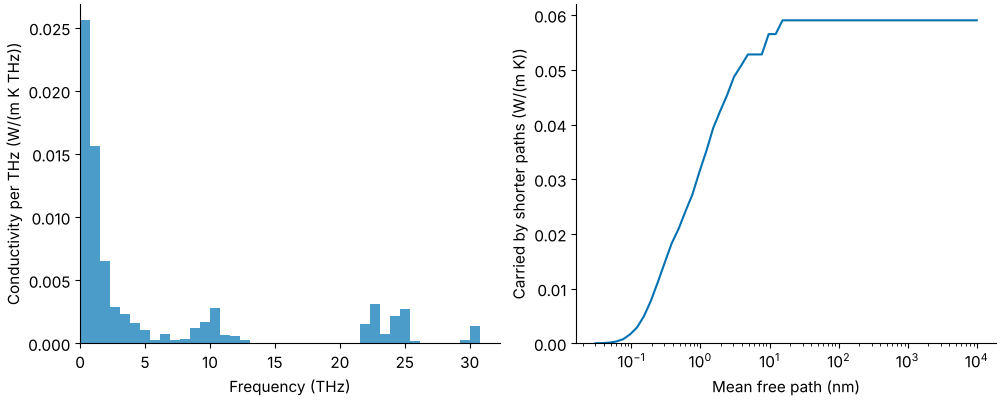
Which phonons of S321 carry the particle part of the conductivity at 300 K, by frequency (left) and accumulated over mean free path (right). Half of it comes from under 1.3 THz, and half from paths shorter than 0.89 nm.

Walls a distance L apart add a rate of about v/L to each mode. This is the mean conductivity with them, taking the terms between branches as unchanged, beside that of an isotopically pure crystal.

| T (K) | Large crystal | L = 10 nm | L = 30 nm | L = 100 nm | L = 1,000 nm | No isotopes |
| --- | --- | --- | --- | --- | --- | --- |
| 100 | 0.336 | 0.295 | 0.314 | 0.327 | 0.335 | 0.336 |
| 300 | 0.349 | 0.341 | 0.345 | 0.348 | 0.349 | 0.352 |
| 600 | 0.370 | 0.367 | 0.369 | 0.370 | 0.370 | 0.373 |

#### Convergence

At 300 K, as means over directions in W/(m K):

| Run | Wave vectors | Range of the constants (Å) | As particles | Between branches | Total |
| --- | --- | --- | --- | --- | --- |
| Main | 90 | 5.90 | 0.059 | 0.290 | 0.349 |
| Coarser mesh | 32 | 5.90 | 0.046 | 0.289 | 0.336 |
| Coarser mesh and shorter range | 32 | 4.84 | 0.045 | 0.290 | 0.335 |

The runs' differences give an error bar on the mean at 300 K. Where the finer mesh gives more, what a mesh misses is taken to go as its spacing.

| Source | Arithmetic | Change (W/(m K)) |
| --- | --- | --- |
| Mesh, carried on to an endless one | (0.349 − 0.336)/(∛(90/32) − 1) | 0.032 |
| Range of the constants | 0.335 − 0.336 | −0.001 |

The root of the sum of their squares is 0.032 W/(m K).

A finite mesh misses the longest sound waves, and relaxation times treat collisions that keep the crystal momentum as if they resisted the flow. Both tend to make the value too low, and leaving out four-phonon scattering and defects makes it too high.

### The polymorph's values

At 300 K the mean is 0.35 ± 0.03 W/(m K). That bar is the mean's alone, and covers the mesh and the range of the third-order constants, but those constants weren't tested against DFT for S321. It doesn't cover the harmonic supercell's size, four-phonon scattering, the shift of frequencies with temperature or defects, which may matter more.

At 300 K S321 conducts 0.337, 0.341 and 0.366 W/(m K) along its conventional axes a, b and c. Half of its particle part comes from mean free paths under 0.89 nm, and grains of 30 nm would bring the mean down to 0.345 W/(m K).

In S321 the modes' widths at 300 K average 9% of their frequencies, counting none as over 100%, and modes wider than their frequency hold 0.0% of the heat capacity. The theory takes the widths to be small, so the value is far rougher than its bar. With the force constants interpolated between the supercell's own wave vectors, S321 has imaginary modes down to 0.06i THz, which are left out of any sum that meets them. At q = (0, 0, 1/2) in the conventional cell's reciprocal axes, interpolation gives 0.06i THz, and a supercell that holds that wave vector gives 0.28 THz. So that mode is an artefact of the interpolation. In S321 46% of the rms force at 300 K isn't harmonic, so its values at that temperature and above are rough. No separate long-range electric term is added to the phonons, so the splitting of longitudinal from transverse optical modes is missing at Γ and rough near it. The values are for a perfect crystal, and assume that the phase survives at each temperature.

The terms between branches here have Lorentzian lines, which overstate the pairs of modes that lie far apart in frequency. A rough test took the modes as damped oscillators instead, with 16 wave vectors, a small supercell and the widths found before. At 300 K it lowers the mean conductivity of S321 by 9%, or 11% in the worst direction. So the values with Lorentzians are probably too high by about that much, which their bars don't cover.

Further known sources of error: the Lorentzian lines, which overstate the terms between branches.

## Powder patterns and thermal motion of polymorph S321

DFT here is VASP in r²SCAN+rVV10.

The phonons here are calculated in the learned interatomic potential that was used for the structure search.

A powder pattern is how a laboratory would recognise the phase. The lines' places follow from the cell by Bragg's law, λ = 2d sin θ, and their strengths from the structure factor F = Σ f·exp(−2π² g·U·g)·exp(2πi g·r), summed over the atoms. Here g is the reciprocal vector of length 1/d, r an atom's place, U its tensor of mean square displacements, and f its scattering strength. For X-rays f starts at the atomic number and falls with sin θ/λ, and for neutrons it's a fixed length, which doesn't grow with the atomic number. Both come from standard tables for neutral, natural atoms. The wavelength is set to λ = 1.5406 Å (copper Kα₁) throughout.

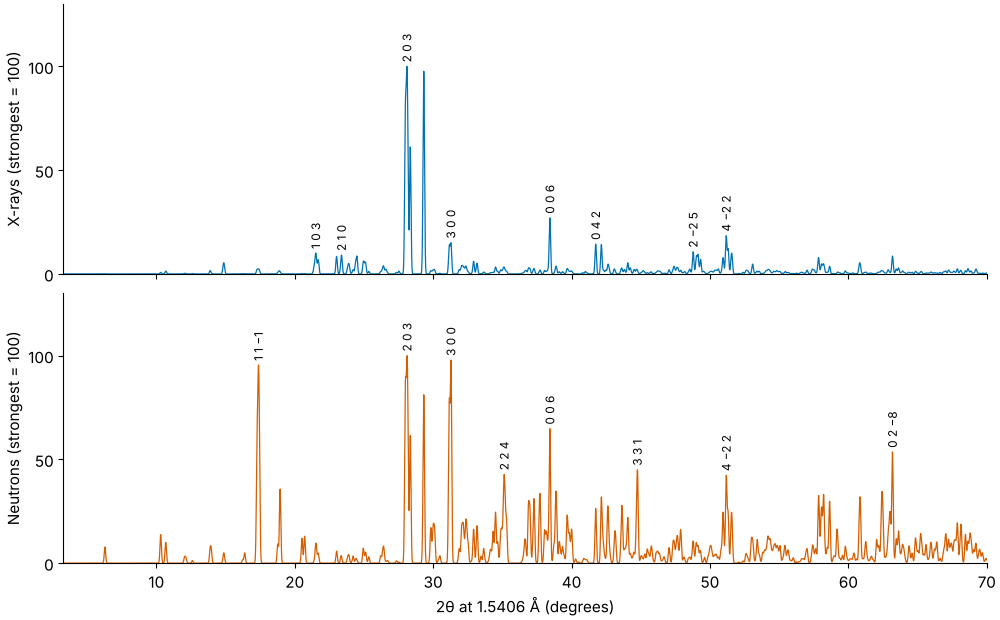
The calculated powder pattern of S321, for X-rays (top) and neutrons (bottom). Lines are given a full width of 0.12°, and some strong peaks are labelled, in the conventional cell of S321, by the reflection that adds the most at their top.

### Polymorph S321

DFT's static cell, in P1, has a = 8.498, b = 8.545 and c = 14.578 Å, with α = 73.4°, β = 89.3° and γ = 90.0°. The thermal strain comes from the learned potential's phonons in twelve strained cells. To first order it is the elastic compliance times Σ E·γ/V, where E is a mode's energy with its zero-point part, γ its Grüneisen tensor and V the volume. At 300 K that gives 0.83%, 1.21% and 0.62% along a, b and c. The cell then has a = 8.569, b = 8.649 and c = 14.669 Å, with α = 73.2°, β = 89.5° and γ = 90.1°, which is 2.6% larger in volume. The fractional coordinates are left as DFT's.

#### Thermal motion

An atom of mass m has U = Σ E·e·e*/(m·ω²), averaged over the mesh's wave vectors and summed over the branches, where E is a mode's energy with its zero-point part and e the atom's part of its eigenvector. These come from the learned potential's harmonic phonons, on a mesh of 8×8×4. A finite mesh misses a little of the longest waves' motion. At 300 K the distinct sites have the following, in Å², with B = 8π²U for the mean.

| Element and Wyckoff letter | x | y | z | Least U | Middle | Greatest | Mean U | B |
| --- | --- | --- | --- | --- | --- | --- | --- | --- |
| O a | 0.5736 | 0.9680 | 0.2335 | 0.0115 | 0.0366 | 0.0396 | 0.0292 | 2.31 |
| O a | 0.5655 | 0.3053 | 0.7021 | 0.0114 | 0.0284 | 0.0490 | 0.0296 | 2.34 |
| O a | 0.5827 | 0.3582 | 0.1011 | 0.0110 | 0.0274 | 0.0505 | 0.0296 | 2.34 |
| O a | 0.5713 | 0.8730 | 0.4348 | 0.0115 | 0.0285 | 0.0441 | 0.0280 | 2.21 |
| O a | 0.6348 | 0.0120 | 0.6631 | 0.0135 | 0.0386 | 0.0821 | 0.0447 | 3.53 |
| O a | 0.5884 | 0.4809 | 0.8989 | 0.0135 | 0.0249 | 0.0407 | 0.0263 | 2.08 |
| O a | 0.3219 | 0.0981 | 0.6900 | 0.0122 | 0.0277 | 0.1017 | 0.0472 | 3.73 |
| O a | 0.8897 | 0.1349 | 0.9000 | 0.0120 | 0.0309 | 0.0610 | 0.0346 | 2.73 |
| O a | 0.2912 | 0.8632 | 0.3346 | 0.0115 | 0.0240 | 0.0263 | 0.0206 | 1.63 |
| O a | 0.4960 | 0.2510 | 0.5263 | 0.0110 | 0.0242 | 0.0926 | 0.0426 | 3.36 |
| O a | 0.2141 | 0.0463 | 0.9900 | 0.0126 | 0.0270 | 0.0370 | 0.0255 | 2.02 |
| O a | 0.5246 | 0.6384 | 0.3342 | 0.0120 | 0.0225 | 0.0311 | 0.0219 | 1.73 |
| O a | 0.9124 | 0.2190 | 0.4277 | 0.0135 | 0.0271 | 0.1071 | 0.0492 | 3.89 |
| O a | 0.9741 | 0.7038 | 0.7849 | 0.0129 | 0.0527 | 0.1240 | 0.0632 | 4.99 |
| O a | 0.9266 | 0.0255 | 0.1173 | 0.0117 | 0.0278 | 0.0491 | 0.0296 | 2.33 |
| O a | 0.9160 | 0.3072 | 0.2463 | 0.0117 | 0.0271 | 0.1058 | 0.0482 | 3.81 |
| O a | 0.9297 | 0.4512 | 0.6817 | 0.0123 | 0.0435 | 0.0708 | 0.0422 | 3.33 |
| O a | 0.9751 | 0.7850 | 0.0054 | 0.0110 | 0.0243 | 0.0307 | 0.0220 | 1.74 |
| O a | 0.9139 | 0.8093 | 0.5678 | 0.0121 | 0.0307 | 0.0816 | 0.0415 | 3.27 |
| O a | 0.3012 | 0.4496 | 0.0005 | 0.0124 | 0.0233 | 0.0315 | 0.0224 | 1.77 |
| O a | 0.9682 | 0.5164 | 0.3360 | 0.0124 | 0.0197 | 0.0209 | 0.0177 | 1.40 |
| O a | 0.2233 | 0.6601 | 0.6480 | 0.0107 | 0.0299 | 0.0621 | 0.0342 | 2.70 |
| O a | 0.5136 | 0.6864 | 0.0153 | 0.0122 | 0.0212 | 0.0226 | 0.0187 | 1.47 |
| O a | 0.1711 | 0.3022 | 0.3360 | 0.0125 | 0.0191 | 0.0269 | 0.0195 | 1.54 |
| Na a | 0.7484 | 0.3460 | 0.8033 | 0.0154 | 0.0227 | 0.0340 | 0.0240 | 1.90 |
| Na a | 0.7347 | 0.0179 | 0.5130 | 0.0164 | 0.0204 | 0.0577 | 0.0315 | 2.49 |
| Na a | 0.7573 | 0.1702 | 0.1772 | 0.0155 | 0.0171 | 0.0219 | 0.0182 | 1.44 |
| P a | 0.9918 | 0.3357 | 0.3368 | 0.0110 | 0.0124 | 0.0242 | 0.0158 | 1.25 |
| V a | 0.4912 | 0.8360 | 0.3347 | 0.0099 | 0.0114 | 0.0119 | 0.0111 | 0.87 |
| V a | 0.4969 | 0.4929 | 0.0038 | 0.0100 | 0.0114 | 0.0140 | 0.0118 | 0.93 |
| As a | 0.5030 | 0.1669 | 0.6470 | 0.0099 | 0.0116 | 0.0133 | 0.0116 | 0.92 |
| Nb a | 0.0014 | 0.0006 | 0.0022 | 0.0097 | 0.0110 | 0.0135 | 0.0114 | 0.90 |
| Nb a | 0.0089 | 0.6581 | 0.6698 | 0.0095 | 0.0114 | 0.0141 | 0.0117 | 0.92 |
| Cs a | 0.2435 | 0.5048 | 0.4784 | 0.0177 | 0.0230 | 0.0358 | 0.0255 | 2.01 |
| Cs a | 0.7492 | 0.6588 | 0.1731 | 0.0150 | 0.0195 | 0.0265 | 0.0203 | 1.60 |
| Cs a | 0.7497 | 0.4978 | 0.4959 | 0.0170 | 0.0182 | 0.0278 | 0.0210 | 1.66 |
| Cs a | 0.2724 | 0.3368 | 0.8177 | 0.0173 | 0.0206 | 0.0308 | 0.0229 | 1.81 |
| Cs a | 0.2397 | 0.6529 | 0.1777 | 0.0258 | 0.0277 | 0.0341 | 0.0292 | 2.31 |
| Cs a | 0.5390 | 0.2862 | 0.3280 | 0.0191 | 0.0214 | 0.0297 | 0.0234 | 1.85 |
| Cs a | 0.5521 | 0.6800 | 0.6617 | 0.0158 | 0.0255 | 0.0378 | 0.0264 | 2.08 |
| Cs a | 0.5482 | 0.0601 | 0.0186 | 0.0185 | 0.0199 | 0.0338 | 0.0241 | 1.90 |
| Cs a | 0.2589 | 0.8066 | 0.8593 | 0.0157 | 0.0278 | 0.0340 | 0.0258 | 2.04 |
| Cs a | 0.2362 | 0.1687 | 0.1729 | 0.0145 | 0.0182 | 0.0227 | 0.0184 | 1.46 |
| Cs a | 0.2459 | 0.0019 | 0.4998 | 0.0151 | 0.0170 | 0.0249 | 0.0190 | 1.50 |
| Cs a | 0.7190 | 0.8391 | 0.8567 | 0.0160 | 0.0175 | 0.0485 | 0.0273 | 2.16 |
| Cs a | 0.9362 | 0.8889 | 0.3443 | 0.0200 | 0.0242 | 0.0450 | 0.0297 | 2.35 |
| Cs a | 0.9736 | 0.1215 | 0.6757 | 0.0215 | 0.0289 | 0.0506 | 0.0336 | 2.66 |
| Cs a | 0.9441 | 0.4532 | 0.9883 | 0.0170 | 0.0241 | 0.0516 | 0.0309 | 2.44 |

| T (K) | Mean U of O | Mean U of Na | Mean U of P | Mean U of V | Mean U of As | Mean U of Nb | Mean U of Cs |
| --- | --- | --- | --- | --- | --- | --- | --- |
| 0 | 0.0057 | 0.0046 | 0.0024 | 0.0019 | 0.0016 | 0.0015 | 0.0024 |
| 100 | 0.0125 | 0.0095 | 0.0059 | 0.0043 | 0.0042 | 0.0042 | 0.0087 |
| 200 | 0.0225 | 0.0169 | 0.0108 | 0.0078 | 0.0079 | 0.0078 | 0.0169 |
| 300 | 0.0328 | 0.0246 | 0.0158 | 0.0114 | 0.0116 | 0.0115 | 0.0252 |
| 400 | 0.0434 | 0.0324 | 0.0209 | 0.0151 | 0.0154 | 0.0153 | 0.0335 |
| 600 | 0.0645 | 0.0483 | 0.0312 | 0.0225 | 0.0229 | 0.0229 | 0.0502 |
| 900 | 0.0965 | 0.0722 | 0.0466 | 0.0336 | 0.0343 | 0.0343 | 0.0752 |

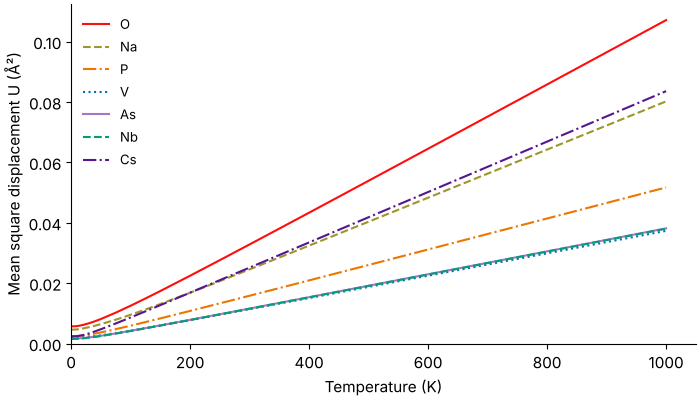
The harmonic mean square displacement along one direction in S321, averaged over directions and over each element's atoms. What remains at 0 K is zero-point motion.

#### The strongest X-ray line, worked through

For 0 2 −2, d = 3.1855 Å, so 2θ = 27.99° and sin θ/λ = 0.1570 per Å. Each element's sum is over its atoms in the calculated cell of 48, and holds their phases and thermal factors.

| Element | f (electrons) | Sum, real part | Imaginary part |
| --- | --- | --- | --- |
| O | 6.36 | −2.261 | −0.842 |
| Na | 8.92 | 2.745 | 0.467 |
| P | 11.43 | 0.964 | −0.014 |
| V | 18.42 | 1.946 | −0.117 |
| As | 28.00 | 0.946 | 0.242 |
| Nb | 34.51 | 1.942 | −0.162 |
| Cs | 46.82 | 13.138 | −1.001 |

Adding f times each sum gives |F| = 767.2 electrons. The line's strength is |F|² times the number of equivalent reflections, 2, times the Lorentz and polarisation factor (1 + cos²2θ)/(sin²θ·cos θ) = 31.4. Neutrons have the same form without the factor 1 + cos²2θ.

#### Lines

From 2θ = 3.1° to 70°, 573 distinct reflections reach 1% of the strongest for X-rays or for neutrons. These are the 150 strongest. Reflections that overlap are listed apart.

| h k l | d (Å) | 2θ (°) | Equivalents | X-ray F (electrons) | X-ray strength (strongest = 100) | Neutron F (fm) | Neutron strength (strongest = 100) |
| --- | --- | --- | --- | --- | --- | --- | --- |
| 0 0 1 | 14.0413 | 6.29 | 2 | 5.8 | 0.1 | 7.2 | 8.4 |
| 1 0 0 | 8.5685 | 10.32 | 2 | 28.7 | 1.1 | 15.6 | 14.8 |
| 0 1 0 | 8.2791 | 10.68 | 2 | 33.7 | 1.4 | 13.0 | 9.6 |
| 0 1 −1 | 6.3710 | 13.89 | 2 | 55.6 | 2.2 | 13.9 | 6.5 |
| 0 1 2 | 6.3338 | 13.97 | 2 | 22.4 | 0.4 | 13.5 | 6.1 |
| 1 0 −2 | 5.4063 | 16.38 | 2 | 12.8 | 0.1 | 14.8 | 5.3 |
| 1 −1 1 | 5.1300 | 17.27 | 2 | 76.2 | 2.7 | 47.5 | 49.8 |
| 1 1 2 | 5.1066 | 17.35 | 2 | 53.0 | 1.3 | 43.5 | 41.3 |
| 1 1 −1 | 5.0954 | 17.39 | 2 | 55.3 | 1.4 | 44.2 | 42.3 |
| −1 1 2 | 5.0802 | 17.44 | 2 | 62.2 | 1.8 | 45.1 | 43.8 |
| 0 1 −2 | 4.7231 | 18.77 | 2 | 44.9 | 0.8 | 22.8 | 9.7 |
| 0 0 3 | 4.6804 | 18.95 | 2 | 47.1 | 0.9 | 45.5 | 38.1 |
| 0 2 1 | 4.3242 | 20.52 | 2 | 29.5 | 0.3 | 28.6 | 12.9 |
| 2 0 0 | 4.2843 | 20.72 | 2 | 25.6 | 0.2 | 30.1 | 14.0 |
| 1 0 3 | 4.1235 | 21.53 | 2 | 142.5 | 6.0 | 17.7 | 4.5 |
| 1 0 −3 | 4.0918 | 21.70 | 2 | 174.0 | 8.8 | 17.8 | 4.5 |
| 1 2 1 | 3.8588 | 23.03 | 2 | 174.7 | 7.8 | 19.7 | 4.9 |
| 0 1 −3 | 3.6475 | 24.38 | 2 | 156.7 | 5.6 | 6.3 | 0.4 |
| 0 1 4 | 3.6312 | 24.50 | 2 | 224.8 | 11.4 | 10.2 | 1.2 |
| 2 −1 1 | 3.5669 | 24.94 | 2 | 164.4 | 5.9 | 25.3 | 6.9 |
| 2 1 −1 | 3.5436 | 25.11 | 2 | 168.8 | 6.1 | 14.3 | 2.2 |
| −1 2 3 | 3.3706 | 26.42 | 2 | 153.4 | 4.5 | 23.6 | 5.4 |
| 2 −1 2 | 3.1865 | 27.98 | 2 | 54.1 | 0.5 | 29.3 | 7.4 |
| 0 2 −2 | 3.1855 | 27.99 | 2 | 767.2 | 100.0 | 92.5 | 74.1 |
| 2 0 3 | 3.1748 | 28.08 | 2 | 743.5 | 93.2 | 85.6 | 63.0 |
| 0 2 4 | 3.1669 | 28.16 | 2 | 716.7 | 86.2 | 90.5 | 70.0 |
| 2 0 −3 | 3.1459 | 28.35 | 2 | 733.0 | 88.8 | 88.5 | 66.0 |
| −2 2 1 | 3.0451 | 29.31 | 2 | 698.2 | 75.1 | 72.5 | 41.7 |
| 2 2 1 | 3.0418 | 29.34 | 2 | 698.2 | 74.9 | 80.0 | 50.6 |
| 1 −2 2 | 2.9928 | 29.83 | 2 | 119.8 | 2.1 | 48.5 | 18.0 |
| 1 2 4 | 2.9757 | 30.00 | 2 | 93.0 | 1.3 | 38.7 | 11.3 |
| −1 2 4 | 2.9653 | 30.11 | 2 | 118.8 | 2.0 | 42.6 | 13.7 |
| 0 3 1 | 2.8695 | 31.14 | 2 | 243.7 | 8.0 | 77.8 | 42.7 |
| 0 3 2 | 2.8660 | 31.18 | 2 | 306.8 | 12.7 | 78.8 | 43.8 |
| 3 0 0 | 2.8562 | 31.29 | 2 | 389.7 | 20.3 | 119.5 | 100.0 |
| 2 −1 3 | 2.7895 | 32.06 | 2 | 120.5 | 1.8 | 31.7 | 6.7 |
| 1 −1 4 | 2.7891 | 32.06 | 2 | 126.5 | 2.0 | 34.8 | 8.1 |
| 2 1 4 | 2.7809 | 32.16 | 2 | 90.7 | 1.0 | 40.5 | 10.9 |
| 1 1 −4 | 2.7737 | 32.25 | 2 | 137.5 | 2.4 | 30.9 | 6.3 |
| 2 1 −3 | 2.7653 | 32.35 | 2 | 156.7 | 3.1 | 38.3 | 9.7 |
| 0 3 0 | 2.7597 | 32.42 | 2 | 52.9 | 0.3 | 28.6 | 5.4 |
| −2 1 4 | 2.7594 | 32.42 | 2 | 122.6 | 1.9 | 35.5 | 8.3 |
| 0 3 3 | 2.7506 | 32.53 | 2 | 107.8 | 1.4 | 38.3 | 9.6 |
| −1 3 2 | 2.7182 | 32.93 | 2 | 155.8 | 2.9 | 30.9 | 6.1 |
| −3 1 1 | 2.6977 | 33.18 | 2 | 151.6 | 2.7 | 41.3 | 10.7 |
| 1 0 −5 | 2.6614 | 33.65 | 2 | 105.7 | 1.3 | 34.8 | 7.4 |
| 1 −2 3 | 2.6099 | 34.33 | 2 | 91.8 | 0.9 | 48.8 | 14.0 |
| 1 2 −3 | 2.5981 | 34.49 | 2 | 148.4 | 2.4 | 52.3 | 16.0 |
| 1 2 5 | 2.5952 | 34.53 | 2 | 151.0 | 2.5 | 40.7 | 9.7 |
| −1 2 5 | 2.5856 | 34.67 | 2 | 130.4 | 1.8 | 42.8 | 10.6 |
| 0 3 −1 | 2.5709 | 34.87 | 2 | 153.2 | 2.5 | 46.0 | 12.1 |
| 2 −2 2 | 2.5650 | 34.95 | 2 | 99.4 | 1.0 | 46.3 | 12.2 |
| 0 3 4 | 2.5586 | 35.04 | 2 | 146.8 | 2.3 | 44.2 | 11.1 |
| 2 2 4 | 2.5533 | 35.12 | 2 | 183.4 | 3.5 | 77.6 | 34.0 |
| 2 2 −2 | 2.5477 | 35.20 | 2 | 138.3 | 2.0 | 66.3 | 24.7 |
| −2 2 4 | 2.5401 | 35.31 | 2 | 131.7 | 1.8 | 60.1 | 20.2 |
| 0 1 −5 | 2.4524 | 36.61 | 2 | 53.2 | 0.3 | 34.0 | 6.1 |
| 3 0 3 | 2.4481 | 36.68 | 2 | 87.9 | 0.7 | 32.8 | 5.6 |
| 2 −1 4 | 2.4347 | 36.89 | 2 | 194.1 | 3.5 | 72.6 | 27.3 |
| 3 0 −3 | 2.4282 | 36.99 | 2 | 117.8 | 1.3 | 53.4 | 14.7 |
| 2 1 5 | 2.4276 | 37.00 | 2 | 152.7 | 2.2 | 47.3 | 11.5 |
| 2 1 −4 | 2.4143 | 37.21 | 2 | 120.8 | 1.3 | 41.6 | 8.8 |
| −2 1 5 | 2.4090 | 37.30 | 2 | 194.2 | 3.4 | 78.3 | 31.1 |
| −2 3 1 | 2.3864 | 37.66 | 2 | 101.6 | 0.9 | 57.6 | 16.5 |
| 3 2 1 | 2.3820 | 37.73 | 2 | 104.0 | 1.0 | 53.1 | 14.0 |
| 2 3 2 | 2.3820 | 37.74 | 2 | 98.2 | 0.9 | 35.8 | 6.3 |
| 1 −1 5 | 2.3635 | 38.04 | 2 | 159.2 | 2.2 | 53.4 | 13.9 |
| 3 −2 0 | 2.3550 | 38.18 | 2 | 88.9 | 0.7 | 46.6 | 10.5 |
| 0 0 6 | 2.3402 | 38.44 | 2 | 672.0 | 38.6 | 119.0 | 68.0 |
| 2 −3 0 | 2.3240 | 38.71 | 2 | 78.2 | 0.5 | 43.7 | 9.0 |
| 2 3 3 | 2.3163 | 38.85 | 2 | 149.6 | 1.9 | 53.5 | 13.5 |
| 2 3 0 | 2.3161 | 38.85 | 2 | 135.0 | 1.5 | 46.8 | 10.3 |
| 2 −2 3 | 2.3125 | 38.91 | 2 | 179.6 | 2.7 | 63.0 | 18.6 |
| 2 2 5 | 2.3015 | 39.11 | 2 | 135.1 | 1.5 | 47.1 | 10.3 |
| −2 2 5 | 2.2882 | 39.34 | 2 | 139.8 | 1.6 | 42.7 | 8.4 |
| 1 2 6 | 2.2694 | 39.68 | 2 | 176.4 | 2.5 | 64.0 | 18.5 |
| −1 2 6 | 2.2612 | 39.83 | 2 | 76.0 | 0.5 | 38.8 | 6.8 |
| 1 0 −6 | 2.2523 | 40.00 | 2 | 53.1 | 0.2 | 42.3 | 8.0 |
| 0 4 2 | 2.1621 | 41.74 | 2 | 542.9 | 21.0 | 82.9 | 28.4 |
| 4 0 0 | 2.1421 | 42.15 | 2 | 542.8 | 20.5 | 90.4 | 33.3 |
| 2 −1 5 | 2.1368 | 42.26 | 2 | 59.7 | 0.2 | 48.1 | 9.4 |
| 2 1 −5 | 2.1200 | 42.61 | 2 | 127.0 | 1.1 | 71.6 | 20.4 |
| 3 2 −2 | 2.1191 | 42.63 | 2 | 267.4 | 4.8 | 42.9 | 7.3 |
| 1 4 2 | 2.0959 | 43.13 | 2 | 79.4 | 0.4 | 47.2 | 8.7 |
| 0 1 7 | 2.0929 | 43.19 | 2 | 97.6 | 0.6 | 46.2 | 8.3 |
| −4 1 1 | 2.0726 | 43.64 | 2 | 148.9 | 1.4 | 45.5 | 7.9 |
| −1 4 3 | 2.0715 | 43.66 | 2 | 28.5 | 0.1 | 56.4 | 12.2 |
| 3 1 5 | 2.0536 | 44.06 | 2 | 52.6 | 0.2 | 38.6 | 5.6 |
| −2 2 6 | 2.0535 | 44.06 | 2 | 169.8 | 1.8 | 52.0 | 10.2 |
| 4 1 −1 | 2.0261 | 44.69 | 2 | 115.5 | 0.8 | 49.2 | 8.9 |
| −3 3 2 | 2.0233 | 44.76 | 2 | 65.0 | 0.3 | 57.8 | 12.2 |
| 3 3 2 | 2.0229 | 44.76 | 2 | 97.6 | 0.6 | 62.1 | 14.1 |
| 3 3 1 | 2.0222 | 44.78 | 2 | 97.4 | 0.6 | 68.2 | 17.0 |
| −1 2 7 | 1.9932 | 45.47 | 2 | 104.6 | 0.6 | 42.9 | 6.6 |
| −3 2 5 | 1.9625 | 46.22 | 2 | 182.0 | 1.9 | 39.7 | 5.5 |
| 2 −3 3 | 1.9081 | 47.62 | 2 | 97.4 | 0.5 | 42.3 | 5.9 |
| 2 3 6 | 1.8979 | 47.89 | 2 | 126.3 | 0.8 | 47.7 | 7.4 |
| 2 3 −3 | 1.8974 | 47.90 | 2 | 160.6 | 1.3 | 41.6 | 5.6 |
| 2 −2 5 | 1.8652 | 48.79 | 2 | 518.5 | 13.4 | 53.8 | 9.1 |
| 2 2 7 | 1.8569 | 49.02 | 2 | 452.8 | 10.1 | 37.6 | 4.4 |
| 2 2 −5 | 1.8527 | 49.14 | 2 | 483.6 | 11.5 | 42.5 | 5.6 |
| −2 2 7 | 1.8461 | 49.32 | 2 | 424.0 | 8.8 | 30.9 | 3.0 |
| 2 −4 1 | 1.7911 | 50.95 | 2 | 494.1 | 11.1 | 87.6 | 22.6 |
| 2 4 −1 | 1.7845 | 51.15 | 2 | 448.6 | 9.0 | 56.7 | 9.4 |
| 4 −2 2 | 1.7834 | 51.18 | 2 | 480.3 | 10.3 | 87.6 | 22.4 |
| 2 4 5 | 1.7831 | 51.19 | 2 | 433.4 | 8.4 | 68.5 | 13.7 |
| −2 4 5 | 1.7792 | 51.31 | 2 | 424.9 | 8.0 | 63.7 | 11.8 |
| 4 2 4 | 1.7788 | 51.32 | 2 | 436.9 | 8.5 | 56.5 | 9.3 |
| 4 2 −2 | 1.7718 | 51.54 | 2 | 435.6 | 8.4 | 75.5 | 16.4 |
| −4 2 4 | 1.7699 | 51.60 | 2 | 437.9 | 8.4 | 68.6 | 13.5 |
| 0 5 2 | 1.7270 | 52.98 | 2 | 80.7 | 0.3 | 54.4 | 8.2 |
| 5 0 0 | 1.7137 | 53.42 | 2 | 125.5 | 0.6 | 59.6 | 9.7 |
| 2 1 8 | 1.6863 | 54.36 | 2 | 139.5 | 0.8 | 50.4 | 6.7 |
| 2 2 8 | 1.6764 | 54.71 | 2 | 128.3 | 0.6 | 46.5 | 5.7 |
| 0 4 −4 | 1.5928 | 57.85 | 2 | 460.2 | 7.2 | 107.1 | 27.5 |
| 4 0 6 | 1.5874 | 58.06 | 2 | 423.3 | 6.0 | 96.5 | 22.2 |
| 0 4 8 | 1.5834 | 58.22 | 2 | 372.4 | 4.6 | 103.8 | 25.6 |
| −4 2 6 | 1.5772 | 58.47 | 2 | 168.8 | 0.9 | 56.4 | 7.5 |
| 4 0 −6 | 1.5729 | 58.64 | 2 | 398.6 | 5.2 | 114.2 | 30.6 |
| 0 0 9 | 1.5601 | 59.17 | 2 | 77.2 | 0.2 | 82.1 | 15.6 |
| −4 4 2 | 1.5226 | 60.78 | 2 | 402.4 | 4.9 | 84.1 | 15.7 |
| 4 4 2 | 1.5209 | 60.86 | 2 | 398.4 | 4.8 | 106.0 | 24.9 |
| 1 −5 2 | 1.4948 | 62.04 | 2 | 108.6 | 0.3 | 74.0 | 11.8 |
| 1 5 −2 | 1.4920 | 62.17 | 2 | 89.0 | 0.2 | 54.2 | 6.3 |
| 1 5 7 | 1.4871 | 62.40 | 2 | 155.8 | 0.7 | 79.9 | 13.6 |
| 5 −1 4 | 1.4865 | 62.42 | 2 | 119.9 | 0.4 | 68.3 | 10.0 |
| −1 5 7 | 1.4853 | 62.48 | 2 | 136.1 | 0.5 | 78.7 | 13.2 |
| 5 1 5 | 1.4846 | 62.51 | 2 | 122.2 | 0.4 | 58.6 | 7.3 |
| 3 5 3 | 1.4767 | 62.88 | 2 | 196.1 | 1.1 | 54.6 | 6.3 |
| 5 1 −4 | 1.4748 | 62.97 | 2 | 115.0 | 0.4 | 64.3 | 8.7 |
| −5 1 5 | 1.4739 | 63.02 | 2 | 102.2 | 0.3 | 69.1 | 10.1 |
| 5 3 2 | 1.4707 | 63.17 | 2 | 171.1 | 0.8 | 56.8 | 6.8 |
| 2 0 9 | 1.4703 | 63.19 | 2 | 412.8 | 4.8 | 99.3 | 20.7 |
| 0 2 −8 | 1.4703 | 63.19 | 2 | 436.1 | 5.3 | 99.7 | 20.9 |
| 5 3 1 | 1.4700 | 63.21 | 2 | 171.7 | 0.8 | 52.8 | 5.8 |
| 0 2 10 | 1.4648 | 63.45 | 2 | 338.4 | 3.2 | 68.5 | 9.8 |
| 2 0 −9 | 1.4617 | 63.61 | 2 | 365.3 | 3.7 | 73.0 | 11.1 |
| 1 2 10 | 1.4458 | 64.39 | 2 | 103.5 | 0.3 | 59.2 | 7.2 |
| 0 3 −7 | 1.4369 | 64.83 | 2 | 167.2 | 0.7 | 62.8 | 8.0 |
| 0 3 10 | 1.4297 | 65.20 | 2 | 182.5 | 0.9 | 74.4 | 11.1 |
| −6 1 1 | 1.4068 | 66.40 | 2 | 26.8 | 0.0 | 58.5 | 6.7 |
| 6 1 2 | 1.3947 | 67.05 | 2 | 140.4 | 0.5 | 55.5 | 5.9 |
| 0 6 0 | 1.3798 | 67.87 | 2 | 326.0 | 2.5 | 89.4 | 15.2 |
| 0 6 6 | 1.3753 | 68.13 | 2 | 297.0 | 2.1 | 85.5 | 13.8 |
| 3 0 9 | 1.3745 | 68.17 | 2 | 83.0 | 0.2 | 59.8 | 6.8 |
| 6 0 3 | 1.3694 | 68.46 | 2 | 295.3 | 2.0 | 82.3 | 12.7 |
| −2 6 3 | 1.3666 | 68.62 | 2 | 311.3 | 2.3 | 65.0 | 7.9 |
| 3 0 −9 | 1.3639 | 68.77 | 2 | 103.4 | 0.2 | 76.1 | 10.8 |
| 6 0 −3 | 1.3624 | 68.86 | 2 | 266.2 | 1.6 | 66.6 | 8.2 |
| −6 2 1 | 1.3565 | 69.20 | 2 | 293.2 | 2.0 | 54.9 | 5.6 |

### Limits

As a test, six supercells were drawn from the harmonic phonons' own distribution of displacements, with zero-point motion. This is the rms force that the harmonic constants miss in them, as a share of the whole, at the first of 100, 300 and 600 K where it passes 40%. The test's supercell is smaller than the phonons', and has harmonic constants of its own. A large share need not shift an element's mean frequency much.

| T (K) | All atoms of S321 | O | Na | P | V | As | Nb | Cs |
| --- | --- | --- | --- | --- | --- | --- | --- | --- |
| 300 | 46% | 55% | 47% | 22% | 23% | 42% | 33% | 45% |

Texture, absorption, anomalous scattering and diffuse scattering are left out. With the force constants interpolated between the supercell's own wave vectors, S321 has imaginary modes down to 0.06i THz, which are left out of any sum that meets them. At q = (0, 0, 1/2) in the conventional cell's reciprocal axes, interpolation gives 0.06i THz, and a supercell that holds that wave vector gives 0.28 THz. So that mode is an artefact of the interpolation. In S321 46% of the rms force at 300 K isn't harmonic, so its values at that temperature and above are rough. No separate long-range electric term is added to the phonons, so the splitting of longitudinal from transverse optical modes is missing at Γ and rough near it.

## Local structure and the atoms' vibrations of polymorph S321

The phonons here are calculated in the learned interatomic potential that was used for the structure search.

Total scattering and X-ray absorption fine structure see distances between atoms, blurred by vibration. Neighbours tend to move together, so the blur is less than their separate motions would give. For two atoms joined by the unit vector d, the mean square relative displacement is σ² = d·U₁·d + d·U₂·d − 2⟨(d·u₁)(d·u₂)⟩, where U is an atom's own mean square displacement and the last term is summed over all the phonons with their phases.

### Polymorph S321

The phonons are the learned potential's, from a supercell of 2016 atoms and a mesh of 8×8×4 wave vectors. Distances are those of its static structure, with no thermal expansion.

#### Near contacts

Each row is a set of contacts that symmetry makes equal, in the first shell of its two elements. Two elements are listed if their shortest distance is within 1.25 times the larger of their nearest-neighbour distances. A shell ends at the widest gap in their distances that begins within 1.35 times the shortest. σ² is in Å². The last column is the share of the two atoms' separate motion at 300 K that their moving together removes.

| Pair | Length (Å) | In the primitive cell | σ² at 20 K | σ² at 100 K | σ² at 200 K | σ² at 300 K | σ² at 450 K | σ² at 600 K | Correlation |
| --- | --- | --- | --- | --- | --- | --- | --- | --- | --- |
| Na–O | 2.210 | 1 | 0.0048 | 0.0053 | 0.0070 | 0.0091 | 0.0127 | 0.0164 | 72% |
| Na–O | 2.233 | 1 | 0.0051 | 0.0056 | 0.0072 | 0.0093 | 0.0130 | 0.0168 | 75% |
| Na–O | 2.248 | 1 | 0.0055 | 0.0063 | 0.0086 | 0.0114 | 0.0161 | 0.0209 | 74% |
| Na–O | 2.254 | 1 | 0.0051 | 0.0057 | 0.0077 | 0.0101 | 0.0141 | 0.0183 | 67% |
| Na–O | 2.298 | 1 | 0.0054 | 0.0064 | 0.0089 | 0.0120 | 0.0169 | 0.0220 | 58% |
| Na–O | 2.302 | 1 | 0.0058 | 0.0066 | 0.0092 | 0.0123 | 0.0174 | 0.0227 | 67% |
| Na–O | 2.308 | 1 | 0.0063 | 0.0078 | 0.0115 | 0.0157 | 0.0225 | 0.0295 | 77% |
| Na–O | 2.314 | 1 | 0.0066 | 0.0085 | 0.0124 | 0.0170 | 0.0244 | 0.0320 | 83% |
| Na–O | 2.329 | 1 | 0.0073 | 0.0090 | 0.0133 | 0.0183 | 0.0263 | 0.0346 | 77% |
| Na–O | 2.333 | 1 | 0.0063 | 0.0082 | 0.0125 | 0.0174 | 0.0251 | 0.0330 | 53% |
| Na–O | 2.382 | 1 | 0.0069 | 0.0089 | 0.0135 | 0.0188 | 0.0272 | 0.0357 | 49% |
| Na–O | 2.478 | 1 | 0.0083 | 0.0124 | 0.0204 | 0.0291 | 0.0426 | 0.0563 | 28% |
| P–O | 1.548 | 1 | 0.0016 | 0.0016 | 0.0016 | 0.0017 | 0.0018 | 0.0020 | 93% |
| P–O | 1.550 | 1 | 0.0016 | 0.0016 | 0.0016 | 0.0017 | 0.0018 | 0.0020 | 96% |
| P–O | 1.551 | 1 | 0.0016 | 0.0016 | 0.0016 | 0.0017 | 0.0018 | 0.0020 | 93% |
| P–O | 1.555 | 1 | 0.0016 | 0.0016 | 0.0017 | 0.0017 | 0.0018 | 0.0020 | 96% |
| V–O | 1.712 | 1 | 0.0017 | 0.0017 | 0.0017 | 0.0018 | 0.0021 | 0.0024 | 92% |
| V–O | 1.717 | 1 | 0.0017 | 0.0017 | 0.0018 | 0.0019 | 0.0021 | 0.0024 | 92% |
| V–O | 1.719 | 1 | 0.0017 | 0.0018 | 0.0018 | 0.0019 | 0.0021 | 0.0024 | 92% |
| V–O | 1.719 | 1 | 0.0017 | 0.0018 | 0.0018 | 0.0019 | 0.0021 | 0.0025 | 92% |
| V–O | 1.724 | 1 | 0.0017 | 0.0017 | 0.0018 | 0.0019 | 0.0021 | 0.0024 | 92% |
| V–O | 1.724 | 1 | 0.0017 | 0.0017 | 0.0018 | 0.0018 | 0.0021 | 0.0024 | 92% |
| V–O | 1.730 | 1 | 0.0018 | 0.0018 | 0.0018 | 0.0019 | 0.0022 | 0.0025 | 92% |
| V–O | 1.738 | 1 | 0.0018 | 0.0018 | 0.0019 | 0.0020 | 0.0022 | 0.0026 | 93% |
| As–O | 1.690 | 1 | 0.0016 | 0.0016 | 0.0016 | 0.0016 | 0.0018 | 0.0021 | 93% |
| As–O | 1.691 | 1 | 0.0016 | 0.0016 | 0.0016 | 0.0016 | 0.0018 | 0.0021 | 93% |
| As–O | 1.692 | 1 | 0.0016 | 0.0016 | 0.0016 | 0.0017 | 0.0019 | 0.0022 | 92% |
| As–O | 1.694 | 1 | 0.0016 | 0.0016 | 0.0016 | 0.0017 | 0.0019 | 0.0022 | 94% |
| Nb–O | 1.842 | 1 | 0.0016 | 0.0016 | 0.0017 | 0.0018 | 0.0020 | 0.0024 | 93% |
| Nb–O | 1.842 | 1 | 0.0016 | 0.0016 | 0.0017 | 0.0018 | 0.0020 | 0.0024 | 92% |
| Nb–O | 1.842 | 1 | 0.0016 | 0.0016 | 0.0017 | 0.0018 | 0.0020 | 0.0024 | 91% |
| Nb–O | 1.846 | 1 | 0.0016 | 0.0017 | 0.0017 | 0.0018 | 0.0021 | 0.0024 | 93% |
| Nb–O | 1.850 | 1 | 0.0016 | 0.0017 | 0.0017 | 0.0018 | 0.0021 | 0.0024 | 93% |
| Nb–O | 1.852 | 1 | 0.0016 | 0.0016 | 0.0017 | 0.0018 | 0.0021 | 0.0024 | 93% |
| Nb–O | 1.858 | 1 | 0.0017 | 0.0017 | 0.0017 | 0.0018 | 0.0021 | 0.0025 | 92% |
| Nb–O | 1.866 | 1 | 0.0017 | 0.0017 | 0.0017 | 0.0018 | 0.0021 | 0.0025 | 92% |
| Cs–O | 2.793 | 1 | 0.0043 | 0.0055 | 0.0084 | 0.0116 | 0.0167 | 0.0219 | 84% |
| Cs–O | 2.808 | 1 | 0.0037 | 0.0054 | 0.0086 | 0.0120 | 0.0174 | 0.0229 | 59% |
| Cs–O | 2.839 | 1 | 0.0042 | 0.0065 | 0.0107 | 0.0153 | 0.0223 | 0.0294 | 66% |
| Cs–O | 2.861 | 1 | 0.0045 | 0.0068 | 0.0112 | 0.0160 | 0.0233 | 0.0307 | 72% |
| Cs–O | 2.875 | 1 | 0.0054 | 0.0067 | 0.0100 | 0.0140 | 0.0202 | 0.0266 | 63% |
| Cs–O | 2.897 | 1 | 0.0043 | 0.0069 | 0.0115 | 0.0164 | 0.0240 | 0.0316 | 52% |
| Cs–O | 2.900 | 1 | 0.0053 | 0.0082 | 0.0134 | 0.0191 | 0.0280 | 0.0370 | 76% |
| Cs–O | 2.915 | 1 | 0.0062 | 0.0090 | 0.0148 | 0.0211 | 0.0310 | 0.0409 | 73% |
| Cs–O | 2.925 | 1 | 0.0041 | 0.0069 | 0.0118 | 0.0168 | 0.0246 | 0.0325 | 40% |
| Cs–O | 2.937 | 1 | 0.0055 | 0.0074 | 0.0116 | 0.0164 | 0.0239 | 0.0315 | 55% |
| Cs–O | 2.960 | 1 | 0.0055 | 0.0074 | 0.0118 | 0.0167 | 0.0243 | 0.0320 | 52% |
| Cs–O | 2.961 | 1 | 0.0069 | 0.0120 | 0.0208 | 0.0302 | 0.0446 | 0.0591 | 73% |
| Cs–O | 2.970 | 1 | 0.0062 | 0.0107 | 0.0186 | 0.0270 | 0.0398 | 0.0527 | 68% |
| Cs–O | 2.972 | 1 | 0.0063 | 0.0099 | 0.0168 | 0.0243 | 0.0357 | 0.0472 | 62% |
| Cs–O | 2.972 | 1 | 0.0060 | 0.0079 | 0.0124 | 0.0176 | 0.0256 | 0.0338 | 55% |
| Cs–O | 2.982 | 1 | 0.0060 | 0.0081 | 0.0130 | 0.0184 | 0.0268 | 0.0354 | 54% |
| Cs–O | 2.985 | 1 | 0.0059 | 0.0097 | 0.0166 | 0.0239 | 0.0352 | 0.0466 | 55% |
| Cs–O | 2.988 | 1 | 0.0061 | 0.0087 | 0.0141 | 0.0201 | 0.0294 | 0.0388 | 56% |
| Cs–O | 2.995 | 1 | 0.0065 | 0.0089 | 0.0145 | 0.0206 | 0.0301 | 0.0398 | 51% |
| Cs–O | 2.998 | 1 | 0.0060 | 0.0117 | 0.0209 | 0.0304 | 0.0449 | 0.0595 | 58% |
| Cs–O | 3.004 | 1 | 0.0067 | 0.0094 | 0.0155 | 0.0222 | 0.0326 | 0.0430 | 58% |
| Cs–O | 3.006 | 1 | 0.0063 | 0.0088 | 0.0142 | 0.0202 | 0.0295 | 0.0390 | 52% |
| Cs–O | 3.009 | 1 | 0.0059 | 0.0084 | 0.0136 | 0.0194 | 0.0284 | 0.0375 | 48% |
| Cs–O | 3.012 | 1 | 0.0066 | 0.0096 | 0.0158 | 0.0226 | 0.0332 | 0.0439 | 55% |
| Cs–O | 3.015 | 1 | 0.0064 | 0.0087 | 0.0139 | 0.0198 | 0.0289 | 0.0382 | 51% |
| Cs–O | 3.022 | 1 | 0.0070 | 0.0121 | 0.0211 | 0.0306 | 0.0451 | 0.0598 | 59% |
| Cs–O | 3.022 | 1 | 0.0062 | 0.0087 | 0.0141 | 0.0201 | 0.0294 | 0.0389 | 48% |
| Cs–O | 3.027 | 1 | 0.0068 | 0.0097 | 0.0160 | 0.0229 | 0.0336 | 0.0445 | 54% |
| Cs–O | 3.030 | 1 | 0.0049 | 0.0092 | 0.0162 | 0.0235 | 0.0346 | 0.0457 | 31% |
| Cs–O | 3.038 | 1 | 0.0064 | 0.0093 | 0.0155 | 0.0222 | 0.0326 | 0.0431 | 49% |
| Cs–O | 3.041 | 1 | 0.0078 | 0.0135 | 0.0235 | 0.0341 | 0.0504 | 0.0669 | 50% |
| Cs–O | 3.043 | 1 | 0.0050 | 0.0094 | 0.0165 | 0.0239 | 0.0351 | 0.0465 | 29% |
| Cs–O | 3.047 | 1 | 0.0075 | 0.0113 | 0.0191 | 0.0275 | 0.0405 | 0.0536 | 53% |
| Cs–O | 3.052 | 1 | 0.0053 | 0.0104 | 0.0186 | 0.0270 | 0.0399 | 0.0529 | 29% |
| Cs–O | 3.067 | 1 | 0.0075 | 0.0113 | 0.0190 | 0.0274 | 0.0403 | 0.0534 | 40% |
| Cs–O | 3.076 | 1 | 0.0075 | 0.0114 | 0.0194 | 0.0280 | 0.0413 | 0.0547 | 44% |
| Cs–O | 3.081 | 1 | 0.0065 | 0.0098 | 0.0162 | 0.0232 | 0.0341 | 0.0451 | 42% |
| Cs–O | 3.086 | 1 | 0.0066 | 0.0123 | 0.0218 | 0.0318 | 0.0471 | 0.0624 | 45% |
| Cs–O | 3.101 | 1 | 0.0065 | 0.0102 | 0.0171 | 0.0245 | 0.0361 | 0.0477 | 45% |
| Cs–O | 3.104 | 1 | 0.0078 | 0.0120 | 0.0204 | 0.0295 | 0.0434 | 0.0576 | 43% |
| Cs–O | 3.105 | 1 | 0.0058 | 0.0132 | 0.0244 | 0.0358 | 0.0530 | 0.0704 | 17% |
| Cs–O | 3.106 | 1 | 0.0067 | 0.0101 | 0.0168 | 0.0241 | 0.0354 | 0.0468 | 42% |
| Cs–O | 3.111 | 1 | 0.0091 | 0.0188 | 0.0344 | 0.0506 | 0.0752 | 0.0999 | 61% |
| Cs–O | 3.117 | 1 | 0.0065 | 0.0098 | 0.0164 | 0.0236 | 0.0347 | 0.0459 | 37% |
| Cs–O | 3.120 | 1 | 0.0072 | 0.0139 | 0.0249 | 0.0364 | 0.0539 | 0.0715 | 52% |
| Cs–O | 3.129 | 1 | 0.0079 | 0.0130 | 0.0226 | 0.0328 | 0.0485 | 0.0643 | 42% |
| Cs–O | 3.130 | 1 | 0.0079 | 0.0131 | 0.0226 | 0.0327 | 0.0483 | 0.0641 | 32% |
| Cs–O | 3.137 | 1 | 0.0082 | 0.0135 | 0.0234 | 0.0340 | 0.0502 | 0.0666 | 41% |
| Cs–O | 3.137 | 1 | 0.0073 | 0.0119 | 0.0204 | 0.0295 | 0.0435 | 0.0576 | 35% |
| Cs–O | 3.138 | 1 | 0.0071 | 0.0114 | 0.0194 | 0.0280 | 0.0412 | 0.0546 | 40% |
| Cs–O | 3.144 | 1 | 0.0079 | 0.0126 | 0.0216 | 0.0313 | 0.0461 | 0.0611 | 35% |
| Cs–O | 3.149 | 1 | 0.0069 | 0.0141 | 0.0256 | 0.0375 | 0.0556 | 0.0738 | 34% |
| Cs–O | 3.149 | 1 | 0.0077 | 0.0123 | 0.0210 | 0.0305 | 0.0449 | 0.0595 | 39% |
| Cs–O | 3.154 | 1 | 0.0096 | 0.0187 | 0.0337 | 0.0495 | 0.0735 | 0.0976 | 38% |
| Cs–O | 3.160 | 1 | 0.0083 | 0.0137 | 0.0239 | 0.0347 | 0.0512 | 0.0680 | 36% |
| Cs–O | 3.163 | 1 | 0.0084 | 0.0149 | 0.0264 | 0.0384 | 0.0569 | 0.0755 | 33% |
| Cs–O | 3.171 | 1 | 0.0067 | 0.0178 | 0.0335 | 0.0495 | 0.0737 | 0.0979 | 8% |
| Cs–O | 3.177 | 1 | 0.0080 | 0.0137 | 0.0239 | 0.0348 | 0.0514 | 0.0682 | 32% |
| Cs–O | 3.182 | 1 | 0.0082 | 0.0131 | 0.0227 | 0.0329 | 0.0486 | 0.0644 | 23% |
| Cs–O | 3.187 | 1 | 0.0088 | 0.0162 | 0.0289 | 0.0424 | 0.0628 | 0.0834 | 35% |
| Cs–O | 3.188 | 1 | 0.0081 | 0.0145 | 0.0256 | 0.0373 | 0.0552 | 0.0732 | 33% |
| Cs–O | 3.194 | 1 | 0.0073 | 0.0137 | 0.0244 | 0.0357 | 0.0528 | 0.0700 | 31% |
| Cs–O | 3.197 | 1 | 0.0056 | 0.0123 | 0.0223 | 0.0326 | 0.0482 | 0.0639 | 12% |
| Cs–O | 3.203 | 1 | 0.0089 | 0.0157 | 0.0278 | 0.0406 | 0.0602 | 0.0799 | 21% |
| Cs–O | 3.209 | 1 | 0.0086 | 0.0192 | 0.0355 | 0.0522 | 0.0776 | 0.1031 | 22% |
| Cs–O | 3.211 | 1 | 0.0075 | 0.0134 | 0.0235 | 0.0342 | 0.0506 | 0.0671 | 28% |
| Cs–O | 3.230 | 1 | 0.0086 | 0.0144 | 0.0252 | 0.0367 | 0.0543 | 0.0720 | 22% |
| Cs–O | 3.235 | 1 | 0.0082 | 0.0144 | 0.0253 | 0.0369 | 0.0546 | 0.0724 | 24% |
| Cs–O | 3.240 | 1 | 0.0093 | 0.0181 | 0.0328 | 0.0482 | 0.0715 | 0.0950 | 21% |
| Cs–O | 3.247 | 1 | 0.0083 | 0.0153 | 0.0272 | 0.0397 | 0.0589 | 0.0781 | 27% |
| Cs–O | 3.252 | 1 | 0.0091 | 0.0164 | 0.0292 | 0.0427 | 0.0633 | 0.0841 | 25% |
| Cs–O | 3.254 | 1 | 0.0080 | 0.0152 | 0.0271 | 0.0395 | 0.0585 | 0.0776 | 23% |
| Cs–O | 3.300 | 1 | 0.0097 | 0.0193 | 0.0350 | 0.0514 | 0.0764 | 0.1015 | 6% |
| Cs–O | 3.306 | 1 | 0.0088 | 0.0166 | 0.0296 | 0.0434 | 0.0643 | 0.0853 | 19% |
| Cs–O | 3.306 | 1 | 0.0093 | 0.0186 | 0.0338 | 0.0495 | 0.0735 | 0.0977 | 15% |
| Cs–O | 3.307 | 1 | 0.0108 | 0.0221 | 0.0405 | 0.0596 | 0.0887 | 0.1179 | 28% |
| Cs–O | 3.316 | 1 | 0.0096 | 0.0185 | 0.0334 | 0.0489 | 0.0726 | 0.0965 | 7% |
| Cs–O | 3.328 | 1 | 0.0098 | 0.0201 | 0.0367 | 0.0539 | 0.0801 | 0.1064 | 10% |
| Cs–O | 3.344 | 1 | 0.0095 | 0.0188 | 0.0340 | 0.0498 | 0.0740 | 0.0983 | 15% |
| Cs–O | 3.359 | 1 | 0.0111 | 0.0235 | 0.0433 | 0.0639 | 0.0951 | 0.1264 | 2% |
| Cs–O | 3.362 | 1 | 0.0090 | 0.0163 | 0.0290 | 0.0424 | 0.0629 | 0.0835 | 17% |
| Cs–O | 3.365 | 1 | 0.0108 | 0.0224 | 0.0411 | 0.0605 | 0.0899 | 0.1196 | 1% |
| Cs–O | 3.376 | 1 | 0.0094 | 0.0179 | 0.0322 | 0.0472 | 0.0700 | 0.0930 | 14% |
| Cs–O | 3.380 | 1 | 0.0112 | 0.0254 | 0.0473 | 0.0699 | 0.1041 | 0.1384 | 7% |
| Cs–O | 3.382 | 1 | 0.0125 | 0.0326 | 0.0617 | 0.0915 | 0.1365 | 0.1817 | 2% |
| Cs–O | 3.384 | 1 | 0.0109 | 0.0227 | 0.0418 | 0.0616 | 0.0917 | 0.1219 | −1% |
| Cs–O | 3.400 | 1 | 0.0100 | 0.0200 | 0.0365 | 0.0536 | 0.0797 | 0.1059 | 5% |
| Cs–O | 3.420 | 1 | 0.0124 | 0.0301 | 0.0566 | 0.0837 | 0.1249 | 0.1661 | −7% |
| Cs–O | 3.421 | 1 | 0.0109 | 0.0227 | 0.0419 | 0.0617 | 0.0918 | 0.1220 | 5% |
| Cs–O | 3.421 | 1 | 0.0105 | 0.0215 | 0.0392 | 0.0577 | 0.0858 | 0.1141 | 4% |
| Cs–O | 3.431 | 1 | 0.0096 | 0.0190 | 0.0345 | 0.0506 | 0.0751 | 0.0997 | 7% |
| Cs–O | 3.435 | 1 | 0.0166 | 0.0482 | 0.0928 | 0.1380 | 0.2063 | 0.2747 | 10% |
| Cs–O | 3.439 | 1 | 0.0116 | 0.0285 | 0.0535 | 0.0792 | 0.1181 | 0.1571 | 14% |
| Cs–O | 3.440 | 1 | 0.0120 | 0.0299 | 0.0564 | 0.0836 | 0.1246 | 0.1658 | 4% |
| Cs–O | 3.445 | 1 | 0.0104 | 0.0213 | 0.0391 | 0.0575 | 0.0855 | 0.1137 | 3% |
| Cs–O | 3.448 | 1 | 0.0102 | 0.0261 | 0.0493 | 0.0730 | 0.1088 | 0.1447 | −5% |
| Cs–O | 3.468 | 1 | 0.0117 | 0.0266 | 0.0495 | 0.0731 | 0.1089 | 0.1449 | −10% |
| Cs–O | 3.490 | 1 | 0.0118 | 0.0262 | 0.0488 | 0.0721 | 0.1074 | 0.1429 | 10% |
| Cs–O | 3.511 | 1 | 0.0133 | 0.0353 | 0.0673 | 0.0999 | 0.1490 | 0.1984 | −3% |
| Cs–O | 3.513 | 1 | 0.0141 | 0.0372 | 0.0709 | 0.1052 | 0.1571 | 0.2091 | 1% |
| Cs–O | 3.541 | 1 | 0.0109 | 0.0241 | 0.0446 | 0.0657 | 0.0979 | 0.1301 | −1% |
| Cs–O | 3.544 | 1 | 0.0106 | 0.0235 | 0.0435 | 0.0641 | 0.0954 | 0.1269 | 5% |
| Cs–O | 3.556 | 1 | 0.0144 | 0.0399 | 0.0761 | 0.1131 | 0.1688 | 0.2248 | −9% |
| Cs–O | 3.557 | 1 | 0.0170 | 0.0568 | 0.1108 | 0.1653 | 0.2473 | 0.3294 | −22% |
| Cs–O | 3.560 | 1 | 0.0110 | 0.0250 | 0.0464 | 0.0685 | 0.1019 | 0.1355 | 0% |
| Cs–O | 3.566 | 1 | 0.0097 | 0.0198 | 0.0360 | 0.0528 | 0.0785 | 0.1043 | −2% |
| Cs–O | 3.609 | 1 | 0.0150 | 0.0417 | 0.0797 | 0.1185 | 0.1770 | 0.2356 | −31% |
| Cs–O | 3.611 | 1 | 0.0123 | 0.0303 | 0.0569 | 0.0842 | 0.1255 | 0.1670 | −10% |
| Cs–O | 3.638 | 1 | 0.0160 | 0.0539 | 0.1052 | 0.1568 | 0.2346 | 0.3125 | −22% |
| Cs–Na | 3.251 | 1 | 0.0051 | 0.0079 | 0.0132 | 0.0189 | 0.0279 | 0.0369 | 56% |
| Cs–Na | 3.290 | 1 | 0.0049 | 0.0074 | 0.0122 | 0.0175 | 0.0257 | 0.0341 | 51% |
| Cs–Na | 3.294 | 1 | 0.0052 | 0.0081 | 0.0136 | 0.0196 | 0.0289 | 0.0383 | 51% |
| Cs–Na | 3.410 | 1 | 0.0061 | 0.0106 | 0.0185 | 0.0269 | 0.0398 | 0.0528 | 70% |
| Cs–Na | 3.418 | 1 | 0.0056 | 0.0089 | 0.0152 | 0.0220 | 0.0325 | 0.0430 | 53% |
| Cs–Na | 3.465 | 1 | 0.0067 | 0.0138 | 0.0249 | 0.0365 | 0.0542 | 0.0720 | 38% |
| Cs–Na | 3.471 | 1 | 0.0060 | 0.0101 | 0.0175 | 0.0254 | 0.0375 | 0.0498 | 47% |
| Cs–Na | 3.478 | 1 | 0.0069 | 0.0144 | 0.0261 | 0.0383 | 0.0568 | 0.0755 | 39% |
| Cs–Na | 3.481 | 1 | 0.0062 | 0.0117 | 0.0207 | 0.0303 | 0.0448 | 0.0595 | 38% |
| Cs–Na | 3.514 | 1 | 0.0064 | 0.0119 | 0.0212 | 0.0310 | 0.0459 | 0.0610 | 43% |
| Cs–Na | 3.575 | 1 | 0.0064 | 0.0109 | 0.0191 | 0.0277 | 0.0411 | 0.0545 | 51% |

Where a shell is narrow, a measurement sees its thermal σ² and the static variance of its lengths added together. By kind, and split at any gap of over 0.2 Å, these are:

| Pair | Contacts in the primitive cell | Mean length (Å) | Static variance (Å²) | Thermal σ² at 20 K (Å²) | At 300 K | Range of lengths (Å) | Range of σ² at 300 K |
| --- | --- | --- | --- | --- | --- | --- | --- |
| Na–O | 12 | 2.307 | 0.0048 | 0.0061 | 0.0151 | 2.210 to 2.478 | 0.0091 to 0.0291 |
| P–O | 4 | 1.551 | 0.0000 | 0.0016 | 0.0017 | 1.548 to 1.555 | 0.0017 to 0.0017 |
| V–O | 8 | 1.723 | 0.0001 | 0.0017 | 0.0019 | 1.712 to 1.738 | 0.0018 to 0.0020 |
| As–O | 4 | 1.692 | 0.0000 | 0.0016 | 0.0017 | 1.690 to 1.694 | 0.0016 to 0.0017 |
| Nb–O | 8 | 1.850 | 0.0001 | 0.0016 | 0.0018 | 1.842 to 1.866 | 0.0018 to 0.0018 |
| Cs–O | 109 | 3.195 | 0.0424 | 0.0084 | 0.0445 | 2.793 to 3.638 | 0.0116 to 0.1653 |
| Cs–Na | 11 | 3.422 | 0.0096 | 0.0060 | 0.0267 | 3.251 to 3.575 | 0.0175 to 0.0383 |

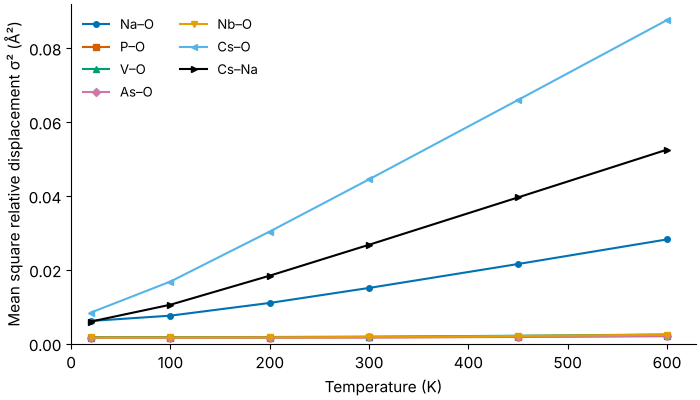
The mean σ² of each kind of near contact in S321. A stiff bond has a small value that rises slowly.

#### Pair distribution

Every pair within 13.5 Å adds a Gaussian of variance σ² at its distance. With ρᵢⱼ(r) the pairs of two elements per Å and per atom, each counted from both of its atoms, ρ the atoms per Å³ and w an element's weight, G(r) = Σ wᵢ·wⱼ·ρᵢⱼ(r)/(⟨w⟩²·r) − 4πr·ρ. Here ρ = 1/21.129. For X-rays w is taken as the atomic number, and for neutrons it is the natural element's scattering length in pymatgen's table. That length is negative for V, whose pairs with the other elements give negative peaks. At 300 K, in 1/Å²:

| r (Å) | X-rays | neutrons |
| --- | --- | --- |
| 1.20 | −0.71 | −0.71 |
| 1.30 | −0.77 | −0.77 |
| 1.40 | −0.83 | −0.83 |
| 1.50 | −0.80 | −0.37 |
| 1.60 | −0.82 | −0.33 |
| 1.70 | −0.19 | 0.13 |
| 1.80 | −0.51 | 0.20 |
| 1.90 | −0.72 | 0.05 |
| 2.00 | −1.18 | −1.15 |
| 2.10 | −1.22 | −1.08 |
| 2.20 | −1.23 | −0.89 |
| 2.30 | −1.28 | −0.88 |
| 2.40 | −1.36 | −1.02 |
| 2.50 | −1.39 | −0.67 |
| 2.60 | −1.42 | −0.85 |
| 2.70 | −1.24 | −0.29 |
| 2.80 | −0.84 | 1.04 |
| 2.90 | −0.48 | 1.22 |
| 3.00 | −0.24 | 1.54 |
| 3.10 | −0.25 | 1.23 |
| 3.20 | −0.43 | 0.57 |
| 3.30 | −0.60 | 0.19 |
| 3.40 | −0.57 | −0.03 |
| 3.50 | −0.01 | −0.10 |
| 3.60 | 1.25 | 0.03 |
| 3.70 | 2.76 | 0.25 |
| 3.80 | 3.63 | 0.36 |
| 3.90 | 3.44 | 0.27 |
| 4.00 | 2.65 | 0.06 |
| 4.10 | 1.84 | −0.18 |
| 4.20 | 1.23 | −0.41 |
| 4.30 | 0.83 | −0.57 |
| 4.40 | 0.55 | −0.59 |
| 4.50 | 0.30 | −0.49 |
| 4.60 | 0.00 | −0.34 |
| 4.70 | −0.37 | −0.17 |
| 4.80 | −0.76 | −0.04 |
| 4.90 | −1.11 | 0.03 |
| 5.00 | −1.35 | 0.03 |
| 5.10 | −1.49 | 0.01 |
| 5.20 | −1.56 | −0.05 |
| 5.30 | −1.61 | −0.15 |
| 5.40 | −1.65 | −0.28 |
| 5.50 | −1.66 | −0.38 |
| 5.60 | −1.58 | −0.41 |
| 5.70 | −1.35 | −0.35 |
| 5.80 | −0.89 | −0.20 |
| 5.90 | −0.25 | 0.03 |
| 6.00 | 0.31 | 0.29 |
| 6.10 | 0.52 | 0.51 |
| 6.20 | 0.44 | 0.66 |
| 6.30 | 0.24 | 0.71 |
| 6.40 | 0.07 | 0.61 |
| 6.50 | 0.06 | 0.42 |
| 6.60 | 0.21 | 0.21 |
| 6.70 | 0.43 | 0.03 |
| 6.80 | 0.68 | −0.06 |
| 6.90 | 0.97 | 0.00 |
| 7.00 | 1.27 | 0.16 |
| 7.10 | 1.49 | 0.31 |
| 7.20 | 1.59 | 0.37 |
| 7.30 | 1.63 | 0.38 |
| 7.40 | 1.70 | 0.38 |
| 7.50 | 1.73 | 0.36 |
| 7.60 | 1.52 | 0.23 |
| 7.70 | 1.01 | −0.01 |
| 7.80 | 0.33 | −0.26 |
| 7.90 | −0.37 | −0.43 |
| 8.00 | −1.05 | −0.54 |

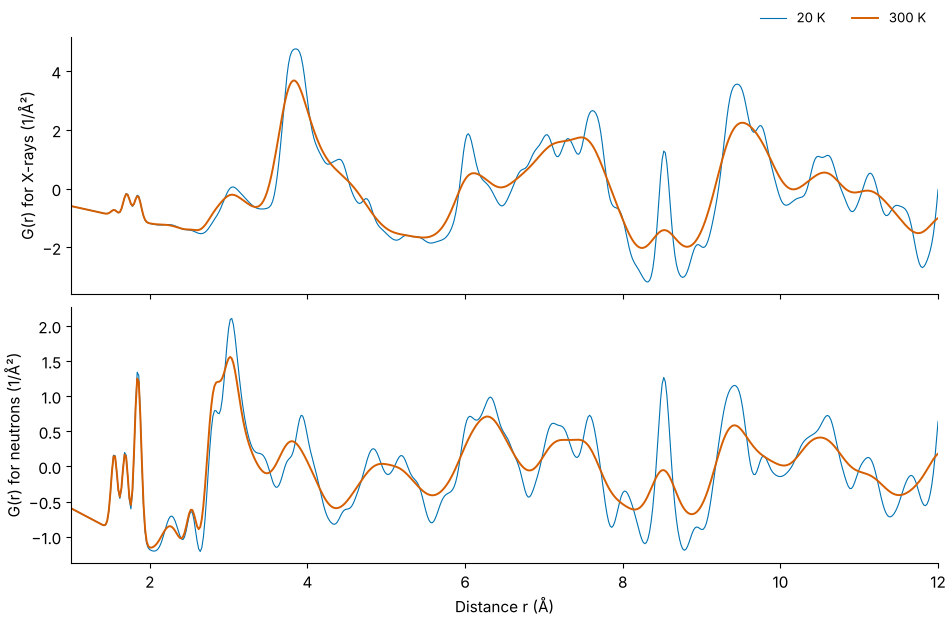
The reduced pair distribution function of S321 at 20 and 300 K, weighted for X-rays and for neutrons. The peaks' widths come from harmonic vibration alone, with no instrument's blur.

#### Kinetic energies and isotopes

An atom's kinetic energy K is half of its share of every mode's energy, and its mean force constant is its mass times its mean square angular frequency. K exceeds the classical 3kT/2 by an amount that, when hot, goes as the force constant over the mass, so among one element's sites the stiffest draws the heavy isotopes most. Modes too soft to count elsewhere are given their classical energy here. For a nominal isotope one unit heavier than the element's mean mass m, whether or not it has one, ln β = (K/kT − 3/2)/(m + 1), to first order in the mass. For the first site below at 300 K that is (52.206/25.852 − 1.5)/(16.00 + 1) = 30.56×10⁻³. Between two phases at equilibrium the difference of their 1000 ln β is the vibrational part of the fractionation, per thousand. In the heaviest elements the nucleus's size matters more.

| Element | Atoms | Nearest neighbour (Å) | K at 20 K (meV) | K at 300 K | K at 600 K | Force constant (N/m) | 1000 ln β at 300 K | At 600 K |
| --- | --- | --- | --- | --- | --- | --- | --- | --- |
| O | 1 | 1.724 | 34.216 | 52.206 | 85.134 | 202 | 30.56 | 8.62 |
| O | 1 | 1.691 | 37.843 | 54.233 | 86.300 | 233 | 35.17 | 9.95 |
| O | 1 | 1.724 | 34.452 | 52.389 | 85.254 | 205 | 30.97 | 8.76 |
| O | 1 | 1.730 | 33.454 | 51.664 | 84.797 | 193 | 29.32 | 8.24 |
| O | 1 | 1.694 | 39.207 | 54.620 | 86.457 | 237 | 36.05 | 10.13 |
| O | 1 | 1.738 | 33.123 | 51.243 | 84.521 | 185 | 28.36 | 7.92 |
| O | 1 | 1.690 | 36.537 | 53.559 | 85.908 | 223 | 33.64 | 9.50 |
| O | 1 | 1.866 | 32.942 | 51.255 | 84.526 | 185 | 28.39 | 7.93 |
| O | 1 | 1.719 | 35.153 | 52.242 | 85.114 | 201 | 30.64 | 8.60 |
| O | 1 | 1.692 | 38.176 | 54.216 | 86.261 | 232 | 35.13 | 9.90 |
| O | 1 | 1.842 | 34.053 | 51.792 | 84.855 | 194 | 29.61 | 8.30 |
| O | 1 | 1.717 | 35.289 | 52.365 | 85.191 | 203 | 30.92 | 8.69 |
| O | 1 | 1.555 | 39.757 | 56.572 | 87.884 | 280 | 40.49 | 11.75 |
| O | 1 | 1.846 | 34.216 | 51.958 | 84.935 | 196 | 29.99 | 8.40 |
| O | 1 | 1.852 | 34.481 | 52.133 | 85.053 | 199 | 30.39 | 8.53 |
| O | 1 | 1.550 | 40.767 | 57.334 | 88.392 | 294 | 42.22 | 12.33 |
| O | 1 | 1.850 | 34.865 | 52.153 | 85.039 | 199 | 30.44 | 8.51 |
| O | 1 | 1.842 | 34.653 | 51.978 | 84.951 | 196 | 30.04 | 8.41 |
| O | 1 | 1.858 | 33.468 | 51.527 | 84.690 | 189 | 29.01 | 8.12 |
| O | 1 | 1.712 | 35.195 | 52.432 | 85.250 | 205 | 31.07 | 8.75 |
| O | 1 | 1.551 | 42.219 | 57.228 | 88.220 | 288 | 41.98 | 12.13 |
| O | 1 | 1.842 | 33.799 | 51.794 | 84.867 | 194 | 29.62 | 8.32 |
| O | 1 | 1.719 | 36.010 | 52.481 | 85.229 | 204 | 31.18 | 8.73 |
| O | 1 | 1.548 | 42.007 | 57.305 | 88.297 | 291 | 42.16 | 12.22 |
| Na | 1 | 2.248 | 17.689 | 41.694 | 79.039 | 54 | 4.70 | 1.20 |
| Na | 1 | 2.308 | 17.813 | 41.691 | 79.036 | 54 | 4.70 | 1.19 |
| Na | 1 | 2.210 | 20.709 | 42.739 | 79.580 | 74 | 6.39 | 1.63 |
| P | 1 | 1.548 | 57.793 | 69.397 | 95.908 | 977 | 37.04 | 11.10 |
| V | 1 | 1.717 | 38.191 | 55.076 | 86.828 | 789 | 12.14 | 3.45 |
| V | 1 | 1.712 | 38.159 | 55.099 | 86.843 | 791 | 12.15 | 3.46 |
| As | 1 | 1.690 | 30.334 | 50.438 | 84.128 | 820 | 5.94 | 1.67 |
| Nb | 1 | 1.842 | 25.518 | 47.741 | 82.547 | 767 | 3.69 | 1.03 |
| Nb | 1 | 1.842 | 25.513 | 47.748 | 82.551 | 768 | 3.69 | 1.03 |
| Cs | 1 | 2.961 | 6.195 | 39.143 | 77.739 | 39 | 0.11 | 0.03 |
| Cs | 1 | 2.972 | 6.747 | 39.217 | 77.777 | 47 | 0.13 | 0.03 |
| Cs | 1 | 2.937 | 7.083 | 39.269 | 77.803 | 52 | 0.14 | 0.04 |
| Cs | 1 | 3.004 | 6.314 | 39.157 | 77.747 | 40 | 0.11 | 0.03 |
| Cs | 1 | 3.211 | 4.979 | 38.992 | 77.664 | 23 | 0.06 | 0.02 |
| Cs | 1 | 2.839 | 6.256 | 39.155 | 77.746 | 40 | 0.11 | 0.03 |
| Cs | 1 | 2.808 | 6.337 | 39.170 | 77.753 | 42 | 0.11 | 0.03 |
| Cs | 1 | 2.897 | 6.204 | 39.146 | 77.741 | 39 | 0.11 | 0.03 |
| Cs | 1 | 2.915 | 6.616 | 39.203 | 77.770 | 45 | 0.12 | 0.03 |
| Cs | 1 | 2.960 | 7.025 | 39.252 | 77.795 | 50 | 0.14 | 0.03 |
| Cs | 1 | 2.995 | 6.892 | 39.228 | 77.782 | 48 | 0.13 | 0.03 |
| Cs | 1 | 2.793 | 7.802 | 39.400 | 77.869 | 66 | 0.18 | 0.05 |
| Cs | 1 | 3.030 | 5.739 | 39.085 | 77.710 | 33 | 0.09 | 0.02 |
| Cs | 1 | 2.861 | 5.973 | 39.129 | 77.733 | 37 | 0.10 | 0.03 |
| Cs | 1 | 2.925 | 5.825 | 39.092 | 77.714 | 33 | 0.09 | 0.02 |

### Limits

As a test, six supercells were drawn from the harmonic phonons' own distribution of displacements, with zero-point motion. This is the rms force that the harmonic constants miss in them, as a share of the whole, at the first of 100, 300 and 600 K where it passes 40%. The test's supercell is smaller than the phonons', and has harmonic constants of its own. A large share need not shift an element's mean frequency much.

| T (K) | All atoms of S321 | O | Na | P | V | As | Nb | Cs |
| --- | --- | --- | --- | --- | --- | --- | --- | --- |
| 300 | 46% | 55% | 47% | 22% | 23% | 42% | 33% | 45% |

The motion is harmonic, so the peaks are symmetric. These values have no error bar of their own. With the force constants interpolated between the supercell's own wave vectors, S321 has imaginary modes down to 0.06i THz, which are left out of any sum that meets them. At q = (0, 0, 1/2) in the conventional cell's reciprocal axes, interpolation gives 0.06i THz, and a supercell that holds that wave vector gives 0.28 THz. So that mode is an artefact of the interpolation. In S321 46% of the rms force at 300 K isn't harmonic, so its values at that temperature and above are rough. No separate long-range electric term is added to the phonons, so the splitting of longitudinal from transverse optical modes is missing at Γ and rough near it. The Cs–O shell has no clear end, as the next distance after 3.638 Å is 3.711 Å. The list of Cs–Na contacts stops at a gap after 3.575 Å. The next, at 3.820 Å, is still a close one, so the count doesn't give the coordination number.
